# Simulated properties of K8MnZn2Co2Cu2PtF24, polymorph S416

The nominal charges in K8MnZn2Co2Cu2PtF24 are K +1, Mn +2, Zn +2, Co +2, Cu +2, Pt +2 and F -1. A structure search gave the polymorphs and their orderings their names. “The learned potential” is the interatomic potential of that search. Our DFT code, like VASP, is a plane-wave DFT code. r²SCAN+EpsX is a hybrid whose share of exact exchange is set by the crystal's calculated ε∞. These logs supplement a report on the compound, whose other calculations supply the inputs that aren't derived here.

S416, an ordered state, as relaxed in r²SCAN+rVV10 with no U, in fractional coordinates:
P2; a 8.084, b 5.724, c 11.787, α 90.0, β 90.2, γ 90.0
K 2e 0.750 0.048 0.763
K 2e 0.751 0.433 0.504
K 2e 0.246 0.555 0.001
K 2e 0.242 0.052 0.768
Mn 1b 0.000 0.954 0.500
Zn 2e 0.498 0.548 0.759
Co 1c 0.500 0.048 0.000
Co 1a 0.000 0.054 0.000
Cu 2e 0.001 0.529 0.756
Pt 1d 0.500 0.887 0.500
F 2e 0.995 0.820 0.879
F 2e 0.506 0.341 0.367
F 2e 0.995 0.201 0.379
F 2e 0.505 0.787 0.884
F 2e 0.987 0.711 0.380
F 2e 0.505 0.292 0.879
F 2e 0.994 0.308 0.881
F 2e 0.513 0.863 0.332
F 2e 0.758 0.541 0.752
F 2e 0.744 0.908 0.518
F 2e 0.250 0.057 0.997
F 2e 0.758 0.537 0.234
K has 9 to 12 F at 2.55–3.07 Å (uncounted ones from 3.07); Mn has 6 F at 1.99–2.10 Å; Zn has 6 F at 1.90–2.10 Å; Co has 6 F at 1.96–2.03 Å; Cu has 5 F at 1.91–2.21 Å; Pt has 4 F at 1.98–1.99 Å.
By those neighbours, the K polyhedra share corners, edges and faces with one another and form a three-dimensional network; no two Mn share an anion; no two Zn share an anion; the Co polyhedra share corners with one another and form chains; no two Cu share an anion; no two Pt share an anion. All the bonds between cations and anions together form a three-dimensional network.

A calculation below may use another cell or other axes, or relax the structure again.

## Magnetism of K8MnZn2Co2Cu2PtF24, polymorph S416

These runs look for the magnetic ground state. They fix a Hubbard U, try several fillings of the open shells, and go on to compare spin orders where there are any to compare.

Starting structure, polymorph S416, as r²SCAN+rVV10 relaxed it
atoms  volume (Å³ an atom)
40     13.635

Our DFT code, linear response in r²SCAN+U, polymorph S416, in a first state, with U in = Co 4.0 eV, Cu 4.0 eV, Mn 4.0 eV, Pt 4.0 eV, cell repeated 2×1×1
Crystal: 80 atoms, lattice volume = 1090.818 Å³
Mn (atom 32 and its equivalents): n₀ = 5.1883, χ₀ = -0.0394 eV⁻¹, χ = -0.0349 eV⁻¹, U = 3.221 eV
Co (atom 33 and its equivalents): n₀ = 7.1796, χ₀ = -0.0370 eV⁻¹, χ = -0.0324 eV⁻¹, U = 3.880 eV
Co (atom 34 and its equivalents): n₀ = 7.1865, χ₀ = -0.0375 eV⁻¹, χ = -0.0327 eV⁻¹, U = 3.901 eV
Cu (atom 35 and its equivalents): n₀ = 9.1380, χ₀ = -0.0510 eV⁻¹, χ = -0.0473 eV⁻¹, U = 1.553 eV
Pt (atom 39 and its equivalents): n₀ = 8.4430, χ₀ = -0.1164 eV⁻¹, χ = -0.0875 eV⁻¹, U = 2.823 eV

Our DFT code, linear response in r²SCAN+U, polymorph S416, in the lowest state of the search below, with U in = Co 3.89 eV, Cu 1.55 eV, Mn 3.22 eV, Pt 2.82 eV, cell repeated 2×1×1
Crystal: 80 atoms, lattice volume = 1090.818 Å³
Mn (atom 32 and its equivalents): n₀ = 5.1955, χ₀ = -0.0443 eV⁻¹, χ = -0.0383 eV⁻¹, U = 3.469 eV
Co (atom 33 and its equivalents): n₀ = 7.1704, χ₀ = -0.0356 eV⁻¹, χ = -0.0314 eV⁻¹, U = 3.791 eV
Co (atom 34 and its equivalents): n₀ = 7.1756, χ₀ = -0.0376 eV⁻¹, χ = -0.0327 eV⁻¹, U = 3.959 eV
Cu (atom 35 and its equivalents): n₀ = 9.1665, χ₀ = -0.0637 eV⁻¹, χ = -0.0567 eV⁻¹, U = 1.947 eV
Pt (atom 39 and its equivalents): n₀ = 8.4420, χ₀ = -0.1268 eV⁻¹, χ = -0.0936 eV⁻¹, U = 2.779 eV

U by element, polymorph S416. The U used comes from the state before the last search, as the mean over that element's sites, and the last column is how far it moves when recalculated in that search's lowest state
element  U used (eV)  from             change (eV)
Co       3.89         linear response  -0.01
Cu       1.55         linear response  0.4
Mn       3.22         linear response  0.25
Pt       2.82         linear response  -0.04

Occupation-matrix control in r²SCAN+U, polymorph S416, Mn with 5 electrons: 5 of 5 starts converged (the shell has 1 high-spin filling), and the lowest 5 are listed
start                        above lowest (eV an ion)  gap (eV)  moments (μB)
↑ z2 xz yz xy, ↓ xz          0.0000                    0.46      Mn +4.12 Co +2.64,+2.62 Cu +0.80,+0.80 Pt +0.03
↑ z2 xz yz x2-y2 xy, ↓ none  0.0001                    0.46      Mn +4.12 Co +2.64,+2.62 Cu +0.80,+0.80 Pt +0.03
↑ z2 xz yz xy, ↓ xy          0.0003                    0.46      Mn +4.12 Co +2.64,+2.62 Cu +0.80,+0.80 Pt +0.03
↑ xz yz xy, ↓ xz xy          3.3042                    0.20      Mn +0.92 Co +2.64,+2.62 Cu +0.76,+0.77 Pt +0.00
↑ xz yz xy, ↓ yz xy          3.3043                    0.20      Mn +0.92 Co +2.64,+2.62 Cu +0.77,+0.76 Pt +0.00

Occupation-matrix control in r²SCAN+U, polymorph S416, Co with 7 electrons: 12 of 12 starts converged (the shell has 10 high-spin fillings), and the lowest 10 are listed
start                            above lowest (eV an ion)  gap (eV)  moments (μB)
↑ z2 xz yz x2-y2 xy, ↓ xz yz     0.0000                    0.46      Mn +4.12 Co +2.64,+2.62 Cu +0.80,+0.80 Pt +0.03
↑ z2 xz yz x2-y2 xy, ↓ xz xy     0.0251                    0.46      Mn +4.12 Co +2.64,+2.62 Cu +0.80,+0.80 Pt +0.03
↑ z2 xz yz x2-y2 xy, ↓ yz xy     0.0251                    0.46      Mn +4.12 Co +2.64,+2.62 Cu +0.80,+0.80 Pt +0.03
↑ z2 xz yz x2-y2 xy, ↓ z2 xz     0.6510                    0.44      Mn +4.12 Co +2.64,+2.66 Cu +0.75,+0.78 Pt +0.03
↑ z2 xz yz x2-y2 xy, ↓ z2 yz     0.6510                    0.44      Mn +4.12 Co +2.64,+2.66 Cu +0.78,+0.75 Pt +0.03
↑ z2 xz yz x2-y2 xy, ↓ xz x2-y2  0.6511                    0.45      Mn +4.12 Co +2.64,+2.66 Cu +0.75,+0.78 Pt +0.03
↑ z2 xz yz x2-y2 xy, ↓ yz x2-y2  0.6511                    0.45      Mn +4.12 Co +2.64,+2.66 Cu +0.78,+0.75 Pt +0.03
↑ z2 xz yz x2-y2 xy, ↓ z2 xy     0.6563                    0.41      Mn +4.12 Co +2.65,+2.65 Cu +0.76,+0.76 Pt +0.03
↑ z2 xz yz xy, ↓ xz yz xy        1.2951                    0.46      Mn +4.12 Co +0.91,+0.91 Cu +0.79,+0.79 Pt +0.03
↑ xz yz x2-y2 xy, ↓ xz yz xy     1.3594                    0.45      Mn +4.12 Co +0.89,+0.89 Cu +0.80,+0.80 Pt +0.03

Occupation-matrix control in r²SCAN+U, polymorph S416, Cu with 9 electrons: 5 of 5 starts converged, and the lowest 5 end within 1 meV an ion of each other
above lowest (eV an ion)  gap (eV)  moments (μB)
0.0000                    0.46      Mn +4.12 Co +2.64,+2.62 Cu +0.80,+0.80 Pt +0.03

Occupation-matrix control in r²SCAN+U, polymorph S416, Pt with 8 electrons: 12 of 12 starts converged, and the lowest 12 end within 1 meV an ion of each other
above lowest (eV an ion)  gap (eV)  moments (μB)
0.0000                    0.46      Mn +4.12 Co +2.64,+2.62 Cu +0.80,+0.80 Pt +0.03

U-ramping in r²SCAN+U, polymorph S416
share of U  E (eV)        gap (eV)
0           -78423.71871  0.028
0.1         -78423.39578  0.032
0.2         -78423.0868   0.038
0.4         -78422.50455  0.058
0.6         -78421.96361  0.096
0.8         -78421.45813  0.219
1           -78420.97289  0.474

The routes to the ground state at that U, polymorph S416. Each is named for its start, which the run is free to leave. The fillings tried have the nominal charge's count of electrons, or one within an electron of it. Where none of them beat the state that the search began with, an element's lowest filling is that state's
route                          E (eV)        gap (eV)  moments (μB)
lowest of all                  -78421.20415  1.031     Mn +4.07 Co -2.63,+2.60 Cu -0.74,-0.74 Pt +0.02
each element's lowest filling  -78420.69573  0.462     Mn +4.12 Co +2.64,+2.62 Cu +0.80,+0.80 Pt +0.03
Our code's search              -78421.20415  1.031     Mn +4.07 Co -2.63,+2.60 Cu -0.74,-0.74 Pt +0.02
U-ramping                      -78420.97289  0.474     Mn +4.12 Co +2.64,+2.62 Cu +0.80,+0.80 Pt +0.03

Unlike fillings after relaxation of the cell and atoms in r²SCAN+U+D4, polymorph S416. The spin orders are calculated on filling 1
state      atoms  volume (Å³ an atom)  space group  E (eV)        gap (eV)  moments (μB)
filling 1  40     13.901               P2           -78423.19167  1.558     Mn +4.23 Co +2.65,+2.64 Cu +0.79,+0.79 Pt +0.02
filling 2  40     13.891               P1           -78422.9434   1.545     Mn +4.22 Co +2.64,+2.62 Cu +0.79,+0.80 Pt +0.02
filling 3  40     13.822               P1           -78421.43835  1.528     Mn +4.22 Co +0.89,+0.88 Cu +0.79,+0.79 Pt +0.02

The same in HSE06+D4, polymorph S416
state      E (eV)        gap (eV)  moments (μB)
filling 1  -78297.78595  3.075     Mn +4.22 Co +2.64,+2.64 Cu +0.83,+0.83 Pt +0.02
filling 2  -78297.74874  3.074     Mn +4.22 Co +2.64,+2.62 Cu +0.83,+0.83 Pt +0.02
filling 3  -78295.82458  3.027     Mn +4.22 Co +0.89,+0.88 Cu +0.83,+0.83 Pt +0.02

The primitive cell to which the supercells and wavevectors below refer, and its spins, polymorph S416
a =   0.0004  -5.7966   0.0006  (Å; length 5.797)
b =  -8.0406   0.0005   0.0056  (Å; length 8.041)
c =   0.0618   0.0013 -11.9299  (Å; length 11.930)
element  fractional position   moment (μB)
Mn       0.0408 0.9997 0.5001  +4.22
Co       0.9520 0.4998 0.0001  +2.65
Co       0.9466 0.9997 0.0001  +2.65
Cu       0.4693 0.9984 0.2438  +0.79
Cu       0.4690 0.0011 0.7563  +0.79

Collinear spin orders in r²SCAN+U, polymorph S416: the lowest 14 of 32, each against parallel spins in its own supercell (rows of the matrix on the primitive cell)
supercell    spins       above parallel (meV a primitive cell)  gap (eV)
200/010/001  ududdduduu  -150.870                               1.99
100/010/001  ududd       -145.540                               1.67
200/010/001  uuuddddduu  -128.419                               1.99
100/010/001  uuudd       -126.436                               1.67
101/011/002  uuudddduuu  -115.295                               1.95
101/011/002  ududdduuuu  -115.223                               1.95
100/011/002  uuudddduuu  -114.447                               1.68
100/011/002  ududdduuuu  -114.247                               1.68
200/010/001  uuduuududd  -113.421                               1.60
100/010/001  uuddd       -104.625                               1.72
101/011/002  uuuududddu  -103.977                               1.67
200/010/001  uuddddduuu  -101.288                               1.95
200/010/001  uududdduud  -91.274                                1.85
100/010/001  uudud       -90.424                                1.70

The order that is called the lowest from here on, polymorph S416
ududdduduu in 200/010/001

Heisenberg fit, E = −Σ J s·s′ over pairs of unit spins within 7.0 Å, polymorph S416: 32 orders, rms energy 89.030 meV, rms miss of an order that is left out 0.890 meV
pair   distance (Å)  pairs a cell  J (meV)  error (meV)
Co–Co  4.02–4.02     2             -6.071   0.056
Co–Co  5.80–5.80     2             0.157    0.076
Co–Cu  4.01–4.01     2             -12.349  0.061
Co–Cu  4.20–4.20     2             0.555    0.060
Co–Cu  5.68–5.68     2             -0.442   0.059
Co–Cu  5.72–5.72     2             -0.408   0.059
Co–Cu  5.78–5.78     2             -0.240   0.058
Co–Cu  5.82–5.82     2             -0.224   0.058
Co–Mn  5.99–5.99     2             -0.128   0.055
Cu–Cu  5.80–5.82     3             -0.235   0.066
Cu–Cu  6.11–6.11     1             -0.881   0.139
Cu–Mn  3.94–3.94     2             -18.697  0.057
Cu–Mn  4.51–4.51     2             0.027    0.057
Mn–Mn  5.80–5.80     1             -0.314   0.149

Our DFT code, HSE06, polymorph S416, the lowest order, run in supercell 200/010/001
Crystal: 80 atoms, lattice volume = 1112.067 Å³
Magnetization: 0.0000 μB (369.0000 up, 369.0000 down)
Absolute magnetization: 25.8843 μB (∫|ρ↑−ρ↓|, with the PAW one-centre terms)
E sigma→0 (E₀):  -156587.547082 eV

Our DFT code, HSE06, polymorph S416, a rival (ududd in 100/010/001), run in supercell 200/010/001
Crystal: 80 atoms, lattice volume = 1112.067 Å³
Magnetization: 6.0000 μB (372.0000 up, 366.0000 down)
Absolute magnetization: 25.9526 μB (∫|ρ↑−ρ↓|, with the PAW one-centre terms)
E sigma→0 (E₀):  -156587.533732 eV

Classical Monte Carlo on the fitted couplings, without anisotropy, polymorph S416. The order parameter m is the root of the spins' share in their strongest wavevector, and the other columns are the largest cell's. χ is from the net moment's mean square with nothing subtracted, so in a cell with a net moment it grows with the cell
T (K)  m, 240 spins  m, 960 spins  m, 3600 spins  C (k_B a spin)  χ (μB/T a spin)  net moment / saturation  wavevector
13.2   0.864         0.870         0.869          0.95            0.0166           0.007                    0.5 0 0
17.5   0.818         0.826         0.817          1.02            0.0144           0.007                    0.5 0 0
21.6   0.771         0.777         0.768          1.15            0.0153           0.008                    0.5 0 0
28.7   0.654         0.686         0.671          1.33            0.0161           0.010                    0.5 0 0
38     0.465         0.506         0.478          1.22            0.0189           0.012                    0.5 0 0
50     0.349         0.225         0.136          1.02            0.0218           0.015                    0.417 0 0
62.4   0.312         0.176         0.101          0.91            0.017            0.015                    0.417 0 0
77.2   0.290         0.159         0.089          0.62            0.0147           0.016                    0.333 0 0
102    0.268         0.147         0.082          0.53            0.0101           0.015                    0.417 0.1 0

Peaks in that Monte Carlo, polymorph S416
spins  peak of m's variance (K)  maximum of smoothed C (K)  its height (k_B a spin)
240    36.29                     38                         1.23
960    39.12                     38                         1.55
3600   41.43                     40.8                       1.42
peak of m's variance for 8 sets of couplings drawn from the fit's errors, each cooled through half as many temperatures, 240 spins (K): 35.78, 34.52, 35.14, 32.98, 36.47, 33.02, 34.97, 33.0
their standard deviation (K): 1.36
m at the lowest temperature (2 K), from the smallest cell to the largest: 0.980, 0.981, 0.981
the largest cell's strongest wavevector at the 42 temperatures below the peak: 0.5 0 0 at 42
its highest m there: 0.981

The lowest order after its own relaxation in r²SCAN+U+D4, polymorph S416. A supercell has its own k-mesh, so this energy doesn't compare with the primitive cell's
state         atoms  volume (Å³ an atom)  space group  E (eV)         gap (eV)  moments (μB)
lowest order  80     13.874               P2           -156846.69933  1.861     Mn +4.19,-4.19 Co -2.64,+2.62,+2.64,-2.62 Cu -0.77,-0.77,+0.77,+0.77 Pt +0.02,-0.02



Our DFT code, the lowest of the runs with spin–orbit coupling, polymorph S416. Fully relativistic potentials give this energy a zero of its own.
r²SCAN+U gives a shell that isn't half full too little orbital moment, in an f shell by several times, so its orbital and total moments here are unreliable
Magnetization: |M| = 0.0000 μB,  M = (+0.0000, -0.0000, -0.0000) μB
E sigma→0 (E₀):  -156759.685526 eV
--- Hubbard shell moments (per corrected site; Tr N in electrons; μ in μ_B) ---
  shell 0 (Mn): Tr N=5.1684  μ_S=(+3.3484, +3.3484, -0.0001)  μ_L=(-0.0004, -0.0001, +0.0002)  μ=(+3.3480, +3.3484, +0.0000)
  shell 1 (Co): Tr N=7.1673  μ_S=(-1.9858, -1.9857, -0.0000)  μ_L=(-0.0689, -0.0670, +0.0017)  μ=(-2.0547, -2.0527, +0.0017)
  shell 2 (Co): Tr N=7.1725  μ_S=(+1.9748, +1.9748, -0.0001)  μ_L=(+0.0653, +0.0663, -0.0023)  μ=(+2.0401, +2.0411, -0.0024)
  shell 3 (Cu): Tr N=9.1907  μ_S=(-0.5234, -0.5237, -0.0004)  μ_L=(-0.0238, -0.0511, -0.0213)  μ=(-0.5473, -0.5748, -0.0216)
  shell 4 (Cu): Tr N=9.1906  μ_S=(-0.5233, -0.5239, +0.0002)  μ_L=(-0.0261, -0.0538, +0.0225)  μ=(-0.5495, -0.5777, +0.0227)
  (the other shells' lines are left out)

Our DFT code, high-frequency dielectric tensor by linear response in HSE06, polymorph S416, and the hybrid's share of exact exchange
  2.336    0.000    0.004
  0.000    2.220   -0.000
  0.004   -0.000    2.263
3 / trace = 3 / 6.819 = 0.44
Our DFT code warned that the k-mesh looks too coarse for this response.

On the structure relaxed in r2SCAN+EpsX+D4, polymorph S416 (80 atoms, P2, 13.477 Å³ an atom). The gaps are between the points of a coarse k-mesh, and so are upper limits
method and order                E (eV)         gap (eV)  net moment (μB)  moments (μB)
r2SCAN+EpsX+D4, lowest order    -156776.32433  8.066     0.0              Mn +4.27,-4.27 Co -2.69,+2.68,+2.69,-2.68 Cu -0.88,-0.88,+0.88,+0.88 Pt +0.01,-0.01
r2SCAN+EpsX+D4, parallel spins  -156776.1833   7.945     26.0             Mn +4.28,+4.28 Co +2.69,+2.69,+2.69,+2.69 Cu +0.89,+0.89,+0.89,+0.89 Pt +0.01,+0.01
HSE06+D4, lowest order          -156595.47941  3.337     0.0              Mn +4.19,-4.19 Co -2.62,+2.61,+2.62,-2.61 Cu -0.81,-0.81,+0.81,+0.81 Pt +0.02,-0.02

The lowest order's own cell after that relaxation, and its moments over 0.3 μB, polymorph S416
a =   7.9772  -0.0005   0.0018  (Å; length 7.977)
b =  -0.0007  11.4723   0.0003  (Å; length 11.472)
c =  -0.0504   0.0003  11.7812  (Å; length 11.781)
element  fractional position   moment (μB)
Mn       0.0002 0.4813 0.4999  +4.27
Co       0.5006 0.0236 1.0000  -2.69
Co       0.0009 0.0263 0.9999  +2.68
Cu       0.0013 0.2649 0.7563  -0.88
Cu       0.9991 0.2648 0.2435  -0.88
Mn       0.0002 0.9813 0.4999  -4.27
Co       0.5006 0.5236 1.0000  +2.69
Co       0.0009 0.5263 0.9999  -2.68
Cu       0.0013 0.7649 0.7563  +0.88
Cu       0.9991 0.7648 0.2435  +0.88

### Limits

An order is the lowest only among the collinear ones that were tried, and on the one state of the open shells that they started from. Any temperature is for classical spins with fitted couplings. For an open f shell that isn't half filled, those leave out the shell's large anisotropy, and the temperature is no prediction.

## Thermal expansion and heat capacity of polymorph S416

The phonons here are calculated in the learned interatomic potential that was used for the structure search.

A harmonic crystal doesn't expand. A real one does because its frequencies change with strain, so that straining it can lower the phonons' free energy at the cost of some elastic energy. Two routes are taken. The first expands to first order about the static structure, which gives every direction. The second finds the least of the free energy over several volumes, which also gives the bulk modulus against temperature, but it keeps the static shape of the cell at each volume. Neither includes the change of frequency that the phonons' own amplitudes bring.

### Polymorph S416

The structure (P2, 40 atoms) was taken from DFT and relaxed again in the learned potential, since phonons need a structure at rest in the forces that are used. Its volume went from 13.635 to 13.779 Å³ per atom, a change of 1.1%, and the furthest that an atom moved within the cell was 0.106 Å. The conventional cell is then a = 8.007, b = 5.792 and c = 11.885 Å, with α = 90.0°, β = 90.3° and γ = 90.0°.

The force constants come from moving each of the 40 atoms of the primitive cell by ±0.02 Å along three axes, in a supercell of 400 atoms whose shortest repeat is 18.4 Å. On a mesh of 10×8×6 wave vectors, which avoids Γ, the frequencies reach 18.08 THz and average 6.74 THz. The lowest is 0.28 THz, so none is imaginary.

The mesh's modes are spread as follows, per atom of the crystal. Each mode is divided among the elements by their shares of its kinetic energy.

| Frequency (THz) | All | F | K | Mn | Co | Cu | Zn | Pt |
| --- | --- | --- | --- | --- | --- | --- | --- | --- |
| 0.00 to 0.60 | 0.0027 | 0.0011 | 0.0006 | 0.0001 | 0.0002 | 0.0002 | 0.0002 | 0.0003 |
| 0.60 to 1.21 | 0.0229 | 0.0105 | 0.0051 | 0.0009 | 0.0010 | 0.0014 | 0.0013 | 0.0027 |
| 1.21 to 1.81 | 0.0917 | 0.0417 | 0.0214 | 0.0022 | 0.0023 | 0.0043 | 0.0036 | 0.0162 |
| 1.81 to 2.41 | 0.1364 | 0.0626 | 0.0393 | 0.0024 | 0.0038 | 0.0080 | 0.0065 | 0.0139 |
| 2.41 to 3.01 | 0.1960 | 0.0799 | 0.0748 | 0.0036 | 0.0056 | 0.0125 | 0.0102 | 0.0095 |
| 3.01 to 3.62 | 0.2619 | 0.0858 | 0.1311 | 0.0038 | 0.0087 | 0.0138 | 0.0132 | 0.0056 |
| 3.62 to 4.22 | 0.2754 | 0.0990 | 0.1319 | 0.0037 | 0.0085 | 0.0122 | 0.0152 | 0.0048 |
| 4.22 to 4.82 | 0.2344 | 0.1111 | 0.0887 | 0.0029 | 0.0075 | 0.0095 | 0.0110 | 0.0037 |
| 4.82 to 5.43 | 0.2215 | 0.1286 | 0.0534 | 0.0031 | 0.0066 | 0.0094 | 0.0178 | 0.0025 |
| 5.43 to 6.03 | 0.1829 | 0.1229 | 0.0184 | 0.0045 | 0.0078 | 0.0087 | 0.0195 | 0.0012 |
| 6.03 to 6.63 | 0.2115 | 0.1493 | 0.0107 | 0.0100 | 0.0172 | 0.0077 | 0.0141 | 0.0025 |
| 6.63 to 7.23 | 0.1709 | 0.1204 | 0.0085 | 0.0094 | 0.0168 | 0.0076 | 0.0070 | 0.0013 |
| 7.23 to 7.84 | 0.1340 | 0.0945 | 0.0056 | 0.0056 | 0.0131 | 0.0092 | 0.0047 | 0.0012 |
| 7.84 to 8.44 | 0.1149 | 0.0783 | 0.0042 | 0.0030 | 0.0111 | 0.0115 | 0.0063 | 0.0006 |
| 8.44 to 9.04 | 0.0984 | 0.0717 | 0.0033 | 0.0039 | 0.0079 | 0.0068 | 0.0031 | 0.0018 |
| 9.04 to 9.65 | 0.0517 | 0.0359 | 0.0011 | 0.0007 | 0.0090 | 0.0024 | 0.0023 | 0.0004 |
| 9.65 to 10.25 | 0.0372 | 0.0311 | 0.0002 | 0.0013 | 0.0028 | 0.0010 | 0.0005 | 0.0001 |
| 10.25 to 10.85 | 0.0454 | 0.0354 | 0.0002 | 0.0052 | 0.0019 | 0.0022 | 0.0005 | 0.0001 |
| 10.85 to 11.45 | 0.0470 | 0.0386 | 0.0002 | 0.0040 | 0.0028 | 0.0010 | 0.0004 | 0.0001 |
| 11.45 to 12.06 | 0.0502 | 0.0413 | 0.0002 | 0.0028 | 0.0047 | 0.0007 | 0.0004 | 0.0001 |
| 12.06 to 12.66 | 0.0323 | 0.0271 | 0.0001 | 0.0001 | 0.0025 | 0.0021 | 0.0004 | 0.0000 |
| 12.66 to 13.26 | 0.0217 | 0.0182 | 0.0001 | 0.0001 | 0.0010 | 0.0015 | 0.0007 | 0.0000 |
| 13.26 to 13.87 | 0.0547 | 0.0428 | 0.0001 | 0.0001 | 0.0011 | 0.0039 | 0.0067 | 0.0001 |
| 13.87 to 14.47 | 0.0471 | 0.0390 | 0.0001 | 0.0002 | 0.0027 | 0.0033 | 0.0017 | 0.0001 |
| 14.47 to 15.07 | 0.0455 | 0.0391 | 0.0002 | 0.0001 | 0.0008 | 0.0033 | 0.0012 | 0.0008 |
| 15.07 to 15.67 | 0.0270 | 0.0238 | 0.0002 | 0.0001 | 0.0007 | 0.0014 | 0.0007 | 0.0001 |
| 15.67 to 16.28 | 0.0785 | 0.0717 | 0.0002 | 0.0009 | 0.0016 | 0.0028 | 0.0007 | 0.0007 |
| 16.28 to 16.88 | 0.0404 | 0.0378 | 0.0001 | 0.0001 | 0.0002 | 0.0005 | 0.0001 | 0.0016 |
| 16.88 to 17.48 | 0.0284 | 0.0255 | 0.0001 | 0.0001 | 0.0001 | 0.0005 | 0.0001 | 0.0021 |
| 17.48 to 18.09 | 0.0375 | 0.0356 | 0.0001 | 0.0003 | 0.0000 | 0.0004 | 0.0000 | 0.0011 |

#### Heat capacity and entropy

With x = hν/kT, a mode adds k·x²eˣ/(eˣ − 1)² to the heat capacity, k[x/(eˣ − 1) − ln(1 − e⁻ˣ)] to the entropy, and hν/2 + kT ln(1 − e⁻ˣ) to the free energy. These are averaged over the mesh, and given per atom. The mean square frequency is 62.64 THz², which corresponds to a Debye temperature of (h/k)·√(5⟨ν²⟩/3) = 490 K.

| T (K) | Free energy (meV) | Energy (meV) | Entropy (k) | Cv (k) | Cv (J/(g K)) |
| --- | --- | --- | --- | --- | --- |
| 0 | 41.84 | 41.84 | 0.0000 | 0.0000 | 0.0000 |
| 30 | 41.77 | 42.02 | 0.0976 | 0.2566 | 0.0612 |
| 40 | 41.64 | 42.33 | 0.1994 | 0.4655 | 0.1110 |
| 50 | 41.42 | 42.83 | 0.3270 | 0.6865 | 0.1637 |
| 75 | 40.32 | 44.87 | 0.7037 | 1.1876 | 0.2832 |
| 100 | 38.37 | 47.86 | 1.1007 | 1.5719 | 0.3749 |
| 125 | 35.59 | 51.57 | 1.4838 | 1.8583 | 0.4432 |
| 150 | 32.00 | 55.82 | 1.8426 | 2.0743 | 0.4947 |
| 200 | 22.64 | 65.44 | 2.4831 | 2.3678 | 0.5647 |
| 250 | 10.73 | 76.06 | 3.0324 | 2.5484 | 0.6078 |
| 300 | −3.38 | 87.31 | 3.5080 | 2.6646 | 0.6355 |
| 350 | −19.41 | 98.97 | 3.9250 | 2.7426 | 0.6541 |
| 400 | −37.14 | 110.91 | 4.2950 | 2.7970 | 0.6671 |
| 450 | −56.37 | 123.05 | 4.6268 | 2.8363 | 0.6764 |
| 500 | −76.96 | 135.33 | 4.9272 | 2.8653 | 0.6834 |
| 600 | −121.75 | 160.21 | 5.4534 | 2.9045 | 0.6927 |
| 700 | −170.73 | 185.35 | 5.9031 | 2.9290 | 0.6985 |
| 800 | −223.33 | 210.67 | 6.2953 | 2.9452 | 0.7024 |
| 900 | −279.10 | 236.10 | 6.6429 | 2.9564 | 0.7051 |
| 1000 | −337.71 | 261.61 | 6.9549 | 2.9646 | 0.7070 |

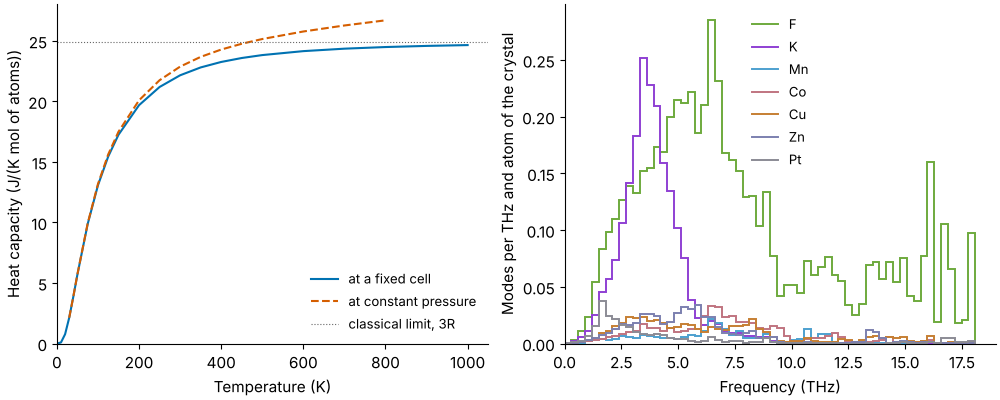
The lattice's heat capacity in S416 (left), and the density of the phonons from which it comes, divided among the elements by their shares of each mode's kinetic energy (right). The curve at constant pressure ends before the strain from warming passes 1.7% in the mean or 3% in one direction.

#### Stiffness

The cell was strained by ±0.6% in each of the six Voigt directions, with shears as engineering strains, and its atoms were relaxed each time. x, y and z are the Cartesian axes in which the conventional cell's unit vectors are a = (1.000, 0.000, 0.000), b = (0.000, 1.000, 0.000), c = (−0.005, 0.000, 1.000). Stresses are in GPa, and positive in tension.

| Strain | xx | yy | zz | yz | xz | xy | Energy (meV/atom) | Largest shift (Å) |
| --- | --- | --- | --- | --- | --- | --- | --- | --- |
| +xx | 0.696 | 0.213 | 0.260 | 0.000 | −0.020 | 0.000 | 0.182 | 0.043 |
| −xx | −0.724 | −0.220 | −0.273 | 0.000 | 0.020 | 0.000 | 0.187 | 0.039 |
| +yy | 0.213 | 0.504 | 0.185 | 0.000 | −0.008 | 0.000 | 0.133 | 0.017 |
| −yy | −0.221 | −0.534 | −0.203 | 0.000 | 0.008 | 0.000 | 0.138 | 0.015 |
| +zz | 0.259 | 0.183 | 0.591 | 0.000 | 0.001 | 0.000 | 0.155 | 0.023 |
| −zz | −0.274 | −0.204 | −0.621 | 0.000 | −0.001 | 0.000 | 0.160 | 0.021 |
| +yz | −0.003 | −0.005 | −0.007 | 0.085 | 0.000 | −0.019 | 0.024 | 0.036 |
| −yz | −0.003 | −0.005 | −0.007 | −0.085 | 0.000 | 0.019 | 0.024 | 0.036 |
| +xz | −0.021 | −0.008 | 0.000 | 0.000 | 0.187 | 0.000 | 0.050 | 0.007 |
| −xz | 0.019 | 0.008 | −0.002 | 0.000 | −0.186 | 0.000 | 0.049 | 0.007 |
| +xy | 0.001 | −0.002 | 0.000 | −0.019 | −0.001 | 0.113 | 0.030 | 0.039 |
| −xy | 0.001 | −0.002 | −0.001 | 0.019 | −0.001 | −0.113 | 0.030 | 0.039 |

Each column of the stiffness is the difference between two such stresses over 0.012. So C₁₁ = (0.696 − (−0.724))/0.012 = 118.3 GPa. Making the matrix symmetric and giving it the relaxed structure's symmetry changes no entry by more than 0.1 GPa.

| C (GPa) | xx | yy | zz | yz | xz | xy |
| --- | --- | --- | --- | --- | --- | --- |
| xx | 118.3 | 36.1 | 44.4 | 0.0 | −3.4 | 0.0 |
| yy | 36.1 | 86.5 | 32.3 | 0.0 | −1.3 | 0.0 |
| zz | 44.4 | 32.3 | 101.1 | 0.0 | 0.2 | 0.0 |
| yz | 0.0 | 0.0 | 0.0 | 14.2 | 0.0 | −3.1 |
| xz | −3.4 | −1.3 | 0.2 | 0.0 | 31.1 | 0.0 |
| xy | 0.0 | 0.0 | 0.0 | −3.1 | 0.0 | 18.8 |

Its least eigenvalue is 12.6 GPa, so it resists every strain. Its inverse is the compliance S, and one over the sum of S's upper left nine entries is the static bulk modulus under even pressure, 57.4 GPa.

#### Grüneisen parameters

The force constants were calculated again in each of the twelve strained cells. A mode with eigenvector e and angular frequency ω then has γᵢ = −⟨e|∂D/∂εᵢ|e⟩/(2ω²) = −∂ln ω/∂εᵢ, where D is the dynamical matrix, and its volume parameter is the mean of γ along x, y and z. The optical modes at Γ are these. Each tensor is given the relaxed structure's symmetry, since a supercell can have less. Modes within 0.005 THz share their mean. No separate long-range electric term is added to the phonons, so the splitting of longitudinal from transverse optical modes is missing at Γ and rough near it.

| Mode | THz | Mostly | γ xx | γ yy | γ zz | γ volume |
| --- | --- | --- | --- | --- | --- | --- |
| 4 | 1.01 | F 76% | −1.30 | 0.81 | −6.06 | −2.18 |
| 5 | 1.58 | F 44% | 4.59 | 3.34 | 3.64 | 3.86 |
| 6 | 1.69 | F 56% | −4.49 | 2.89 | 0.73 | −0.29 |
| 7 | 1.82 | F 66% | 13.87 | 3.32 | 3.98 | 7.06 |
| 8 | 1.86 | F 92% | 3.45 | 6.08 | −0.68 | 2.95 |
| 9 | 1.92 | F 55% | 3.86 | 0.43 | 1.24 | 1.84 |
| 10 | 2.10 | F 34% | 1.29 | 1.91 | 0.82 | 1.34 |
| 11 | 2.11 | F 52% | 4.30 | 0.87 | 1.96 | 2.38 |
| 12 | 2.21 | F 55% | 1.69 | 2.71 | 1.91 | 2.10 |
| 13 | 2.28 | F 38% | 1.00 | 0.20 | 1.04 | 0.74 |
| 14 | 2.43 | K 64% | 2.58 | 2.90 | −0.15 | 1.78 |
| 15 | 2.50 | F 51% | 6.49 | 1.39 | 1.62 | 3.16 |
| 16 | 2.53 | F 46% | 3.13 | 1.82 | 1.60 | 2.18 |
| 17 | 2.76 | F 66% | 3.95 | 1.43 | 2.84 | 2.74 |
| 18 | 2.88 | K 51% | 3.89 | 1.91 | 1.26 | 2.35 |
| 19 | 2.94 | K 66% | 1.44 | 3.61 | 0.79 | 1.94 |
| 20 | 3.01 | K 58% | 1.20 | 3.54 | 2.20 | 2.31 |
| 21 | 3.11 | F 50% | 0.32 | 0.14 | 1.68 | 0.72 |
| 22 | 3.19 | F 42% | 1.32 | 1.47 | 1.65 | 1.48 |
| 23 | 3.30 | K 55% | 2.62 | 3.50 | 1.48 | 2.53 |
| 24 | 3.33 | F 37% | 2.19 | 1.49 | 1.99 | 1.89 |
| 25 | 3.35 | K 55% | 3.16 | 2.34 | 3.01 | 2.84 |
| 26 | 3.38 | K 63% | 1.77 | 1.55 | 2.08 | 1.80 |
| 27 | 3.47 | K 68% | 2.92 | 2.73 | 1.55 | 2.40 |
| 28 | 3.61 | K 68% | 3.37 | 1.21 | 2.60 | 2.39 |
| 29 | 3.62 | K 51% | 3.00 | 2.30 | 1.38 | 2.22 |
| 30 | 3.68 | K 48% | 2.04 | 1.82 | 2.50 | 2.12 |
| 31 | 3.70 | K 54% | 1.79 | 2.02 | 1.51 | 1.78 |
| 32 | 3.73 | K 72% | 2.76 | 1.72 | 1.56 | 2.01 |
| 33 | 3.80 | K 53% | 1.82 | 2.07 | 1.02 | 1.63 |
| 34 | 3.85 | K 52% | 2.77 | 1.62 | 1.84 | 2.08 |
| 35 | 3.92 | F 37% | 1.09 | 1.49 | 1.83 | 1.47 |
| 36 | 3.96 | K 56% | 1.81 | 2.49 | 1.95 | 2.08 |
| 37 | 3.99 | K 69% | 3.24 | 1.66 | 1.89 | 2.26 |
| 38 | 4.12 | F 47% | 2.84 | 1.02 | 1.43 | 1.76 |
| 39 | 4.13 | F 31% | 2.51 | 2.03 | 1.78 | 2.11 |
| 40 | 4.16 | K 57% | 1.69 | 1.75 | 1.47 | 1.64 |
| 41 | 4.21 | K 46% | 2.36 | 1.73 | 2.03 | 2.04 |
| 42 | 4.22 | K 55% | 1.92 | 2.85 | 1.74 | 2.17 |
| 43 | 4.32 | K 58% | 1.34 | 1.83 | 1.52 | 1.56 |
| 44 | 4.43 | K 61% | 4.21 | 1.28 | 1.69 | 2.39 |
| 45 | 4.58 | F 53% | 1.23 | 1.93 | 1.71 | 1.62 |
| 46 | 4.59 | F 57% | 1.23 | 1.93 | 1.71 | 1.62 |
| 47 | 4.59 | K 45% | 2.80 | 1.40 | 1.87 | 2.02 |
| 48 | 4.66 | F 76% | 2.23 | 1.62 | 2.46 | 2.11 |
| 49 | 4.71 | F 57% | 2.44 | 1.37 | 2.26 | 2.03 |
| 50 | 4.78 | F 41% | 2.46 | 1.94 | 1.67 | 2.02 |
| 51 | 4.90 | F 71% | 0.56 | 1.67 | 1.02 | 1.08 |
| 52 | 5.11 | F 60% | 2.00 | 1.41 | 1.90 | 1.77 |
| 53 | 5.12 | F 57% | 1.51 | 0.93 | 1.41 | 1.28 |
| 54 | 5.18 | F 84% | 2.21 | 0.54 | 0.32 | 1.02 |
| 55 | 5.29 | F 51% | 3.80 | 0.88 | 1.40 | 2.03 |
| 56 | 5.34 | F 64% | 2.32 | 0.63 | 1.17 | 1.37 |
| 57 | 5.42 | F 82% | 1.60 | 1.02 | 0.67 | 1.10 |
| 58 | 5.44 | F 46% | 2.87 | 1.81 | 2.02 | 2.23 |
| 59 | 5.49 | K 46% | 2.10 | 1.92 | 2.10 | 2.04 |
| 60 | 5.53 | F 86% | 1.34 | 0.87 | 0.68 | 0.96 |
| 61 | 5.63 | F 84% | 2.56 | 0.99 | 1.03 | 1.53 |
| 62 | 5.69 | F 76% | 2.72 | 1.26 | 1.65 | 1.88 |
| 63 | 5.73 | F 53% | 4.95 | 0.29 | 1.09 | 2.11 |
| 64 | 5.87 | F 64% | 1.78 | 0.87 | 1.45 | 1.36 |
| 65 | 5.87 | F 65% | 1.78 | 0.87 | 1.45 | 1.36 |
| 66 | 5.99 | F 56% | 0.69 | 1.41 | 0.95 | 1.02 |
| 67 | 6.15 | F 76% | 0.56 | 1.04 | 0.50 | 0.70 |
| 68 | 6.26 | F 67% | 0.84 | 0.49 | 1.29 | 0.87 |
| 69 | 6.33 | F 64% | 1.36 | 0.89 | 0.74 | 1.00 |
| 70 | 6.43 | F 79% | 1.49 | 0.86 | 1.03 | 1.13 |
| 71 | 6.45 | F 61% | 1.75 | 0.43 | 0.33 | 0.84 |
| 72 | 6.49 | F 79% | 0.69 | 0.54 | 0.96 | 0.73 |
| 73 | 6.62 | F 71% | 0.92 | 0.63 | 0.60 | 0.72 |
| 74 | 6.64 | F 77% | 0.95 | 0.64 | 0.81 | 0.80 |
| 75 | 6.75 | F 90% | 1.25 | 0.76 | 1.00 | 1.00 |
| 76 | 6.76 | F 68% | 0.95 | 1.00 | 0.75 | 0.90 |
| 77 | 6.83 | F 49% | 0.23 | 0.59 | 1.11 | 0.65 |
| 78 | 6.95 | F 80% | 1.04 | 0.57 | 0.69 | 0.77 |
| 79 | 7.01 | F 66% | 1.00 | 1.59 | 0.92 | 1.17 |
| 80 | 7.18 | F 84% | 1.04 | 1.38 | 0.74 | 1.05 |
| 81 | 7.18 | F 87% | 1.14 | 1.00 | 1.09 | 1.07 |
| 82 | 7.31 | F 66% | 0.60 | 1.05 | 0.48 | 0.71 |
| 83 | 7.44 | F 51% | 0.97 | 0.62 | 1.32 | 0.97 |
| 84 | 7.47 | F 68% | 0.84 | 0.46 | 0.51 | 0.60 |
| 85 | 7.63 | F 75% | 0.51 | 0.53 | 0.45 | 0.50 |
| 86 | 7.72 | F 68% | 2.82 | 1.02 | 1.04 | 1.63 |
| 87 | 7.85 | F 77% | 1.09 | 0.44 | 0.65 | 0.73 |
| 88 | 8.01 | F 71% | 1.48 | 0.68 | 0.78 | 0.98 |
| 89 | 8.01 | F 66% | 1.48 | 0.68 | 0.78 | 0.98 |
| 90 | 8.17 | F 64% | 1.94 | 0.63 | 0.92 | 1.17 |
| 91 | 8.43 | F 60% | 0.34 | 1.01 | 0.71 | 0.69 |
| 92 | 8.48 | F 66% | 2.12 | 0.36 | 0.40 | 0.96 |
| 93 | 8.89 | F 70% | 0.90 | 0.92 | 0.68 | 0.83 |
| 94 | 8.93 | F 67% | 2.91 | 0.49 | 0.53 | 1.31 |
| 95 | 9.05 | F 89% | 1.61 | 1.40 | 0.77 | 1.26 |
| 96 | 9.49 | F 92% | 1.21 | 1.56 | 1.67 | 1.48 |
| 97 | 9.68 | F 90% | 3.62 | 0.74 | 0.82 | 1.73 |
| 98 | 9.80 | Co 55% | 2.63 | 0.08 | 0.13 | 0.95 |
| 99 | 9.91 | F 86% | −0.02 | 1.67 | 1.94 | 1.20 |
| 100 | 10.61 | F 78% | 2.02 | 0.92 | 0.62 | 1.19 |
| 101 | 11.11 | F 71% | −0.22 | 1.59 | 1.62 | 0.99 |
| 102 | 11.26 | F 75% | −0.05 | 0.95 | 1.59 | 0.83 |
| 103 | 11.76 | F 88% | 0.39 | 1.96 | 2.43 | 1.59 |
| 104 | 12.02 | F 87% | −0.09 | 1.59 | 2.18 | 1.23 |
| 105 | 13.33 | F 86% | 1.83 | 0.57 | 0.99 | 1.13 |
| 106 | 13.41 | F 78% | −0.57 | 1.76 | 1.48 | 0.89 |
| 107 | 13.71 | F 78% | 3.92 | −0.04 | 0.14 | 1.34 |
| 108 | 13.73 | F 79% | 3.81 | 0.00 | 0.24 | 1.35 |
| 109 | 14.18 | F 84% | −0.31 | 1.46 | 1.52 | 0.89 |
| 110 | 14.31 | F 83% | 5.78 | 0.25 | 0.45 | 2.16 |
| 111 | 14.57 | F 92% | 0.04 | 0.78 | 1.09 | 0.64 |
| 112 | 14.64 | F 85% | 0.30 | 1.11 | 1.45 | 0.95 |
| 113 | 15.21 | F 90% | 0.01 | 1.32 | 1.39 | 0.91 |
| 114 | 16.09 | F 90% | 0.87 | 0.74 | 1.11 | 0.91 |
| 115 | 16.11 | F 91% | 0.57 | 0.93 | 1.17 | 0.89 |
| 116 | 16.35 | F 98% | 0.97 | 0.83 | 1.04 | 0.94 |
| 117 | 16.85 | F 88% | 1.63 | −0.03 | 0.22 | 0.61 |
| 118 | 16.92 | F 87% | 0.86 | 0.35 | 1.11 | 0.77 |
| 119 | 16.98 | F 97% | 0.62 | 0.36 | 1.24 | 0.74 |
| 120 | 18.08 | F 99% | 1.24 | −0.03 | 0.27 | 0.49 |

Over the whole mesh, with the branches numbered by frequency at each wave vector:

| Branch | Range (THz) | Mean γ | Its standard deviation | Heat capacity at 300 K (k) | Mostly |
| --- | --- | --- | --- | --- | --- |
| 1 | 0.28 to 1.62 | 2.22 | 1.55 | 0.997 | F 47% |
| 2 | 0.34 to 1.71 | 1.68 | 0.79 | 0.996 | F 41% |
| 3 | 0.56 to 1.88 | 1.63 | 0.95 | 0.995 | F 46% |
| 4 | 1.07 to 2.03 | 1.98 | 1.05 | 0.994 | F 45% |
| 5 | 1.37 to 2.21 | 2.15 | 0.75 | 0.993 | F 45% |
| 6 | 1.52 to 2.31 | 2.28 | 0.62 | 0.992 | F 47% |
| 7 | 1.75 to 2.41 | 2.06 | 0.69 | 0.991 | F 45% |
| 8 | 1.87 to 2.48 | 2.04 | 0.59 | 0.990 | F 45% |
| 9 | 1.92 to 2.53 | 2.00 | 0.67 | 0.989 | F 46% |
| 10 | 2.03 to 2.57 | 1.82 | 0.58 | 0.988 | F 44% |
| 11 | 2.13 to 2.66 | 1.83 | 0.43 | 0.988 | F 43% |
| 12 | 2.21 to 2.72 | 1.86 | 0.40 | 0.987 | F 43% |
| 13 | 2.34 to 2.83 | 1.87 | 0.42 | 0.985 | F 43% |
| 14 | 2.42 to 2.91 | 1.95 | 0.30 | 0.985 | F 40% |
| 15 | 2.50 to 2.93 | 1.97 | 0.35 | 0.984 | F 42% |
| 16 | 2.54 to 2.99 | 1.95 | 0.39 | 0.983 | F 41% |
| 17 | 2.72 to 3.06 | 2.04 | 0.37 | 0.982 | K 40% |
| 18 | 2.77 to 3.12 | 1.94 | 0.30 | 0.981 | K 42% |
| 19 | 2.87 to 3.17 | 1.95 | 0.30 | 0.980 | K 45% |
| 20 | 2.95 to 3.23 | 1.98 | 0.25 | 0.979 | K 48% |
| 21 | 3.05 to 3.30 | 1.89 | 0.27 | 0.979 | K 47% |
| 22 | 3.12 to 3.37 | 1.92 | 0.26 | 0.978 | K 49% |
| 23 | 3.21 to 3.40 | 1.94 | 0.25 | 0.977 | K 50% |
| 24 | 3.26 to 3.45 | 1.98 | 0.27 | 0.976 | K 49% |
| 25 | 3.32 to 3.49 | 2.01 | 0.23 | 0.975 | K 51% |
| 26 | 3.37 to 3.54 | 2.02 | 0.23 | 0.975 | K 52% |
| 27 | 3.45 to 3.58 | 1.99 | 0.25 | 0.974 | K 53% |
| 28 | 3.47 to 3.66 | 1.92 | 0.23 | 0.973 | K 53% |
| 29 | 3.55 to 3.73 | 1.93 | 0.21 | 0.972 | K 52% |
| 30 | 3.59 to 3.75 | 1.94 | 0.21 | 0.972 | K 50% |
| 31 | 3.65 to 3.81 | 1.87 | 0.16 | 0.971 | K 50% |
| 32 | 3.69 to 3.89 | 1.89 | 0.22 | 0.970 | K 50% |
| 33 | 3.74 to 3.93 | 1.83 | 0.18 | 0.969 | K 49% |
| 34 | 3.77 to 3.97 | 1.87 | 0.18 | 0.968 | K 49% |
| 35 | 3.88 to 4.06 | 1.86 | 0.16 | 0.967 | K 49% |
| 36 | 3.94 to 4.12 | 1.88 | 0.19 | 0.967 | K 49% |
| 37 | 3.97 to 4.18 | 1.86 | 0.15 | 0.966 | K 45% |
| 38 | 4.01 to 4.21 | 1.90 | 0.15 | 0.965 | K 44% |
| 39 | 4.09 to 4.27 | 1.94 | 0.19 | 0.964 | K 44% |
| 40 | 4.15 to 4.33 | 1.98 | 0.19 | 0.963 | F 41% |
| 41 | 4.19 to 4.38 | 1.93 | 0.17 | 0.962 | F 42% |
| 42 | 4.25 to 4.47 | 1.98 | 0.14 | 0.961 | K 43% |
| 43 | 4.30 to 4.50 | 1.98 | 0.19 | 0.960 | F 43% |
| 44 | 4.39 to 4.58 | 1.95 | 0.17 | 0.958 | F 47% |
| 45 | 4.43 to 4.63 | 1.93 | 0.19 | 0.957 | F 50% |
| 46 | 4.53 to 4.71 | 1.93 | 0.18 | 0.956 | F 49% |
| 47 | 4.58 to 4.79 | 1.92 | 0.20 | 0.955 | F 51% |
| 48 | 4.64 to 4.87 | 1.95 | 0.19 | 0.953 | F 51% |
| 49 | 4.70 to 4.91 | 1.95 | 0.16 | 0.952 | F 53% |
| 50 | 4.75 to 4.98 | 1.91 | 0.18 | 0.951 | F 56% |
| 51 | 4.82 to 5.06 | 1.80 | 0.25 | 0.950 | F 57% |
| 52 | 4.88 to 5.14 | 1.80 | 0.22 | 0.948 | F 56% |
| 53 | 4.96 to 5.19 | 1.77 | 0.20 | 0.947 | F 59% |
| 54 | 5.01 to 5.24 | 1.73 | 0.18 | 0.946 | F 59% |
| 55 | 5.08 to 5.28 | 1.64 | 0.22 | 0.944 | F 61% |
| 56 | 5.13 to 5.37 | 1.60 | 0.20 | 0.943 | F 60% |
| 57 | 5.25 to 5.42 | 1.68 | 0.19 | 0.942 | F 58% |
| 58 | 5.30 to 5.51 | 1.67 | 0.15 | 0.940 | F 58% |
| 59 | 5.41 to 5.57 | 1.53 | 0.21 | 0.938 | F 64% |
| 60 | 5.53 to 5.64 | 1.40 | 0.17 | 0.936 | F 69% |
| 61 | 5.58 to 5.72 | 1.46 | 0.21 | 0.935 | F 69% |
| 62 | 5.65 to 5.81 | 1.33 | 0.21 | 0.933 | F 67% |
| 63 | 5.70 to 5.90 | 1.32 | 0.25 | 0.931 | F 66% |
| 64 | 5.76 to 6.04 | 1.19 | 0.19 | 0.929 | F 67% |
| 65 | 5.87 to 6.14 | 1.15 | 0.14 | 0.927 | F 69% |
| 66 | 5.95 to 6.25 | 1.11 | 0.14 | 0.925 | F 69% |
| 67 | 6.00 to 6.33 | 1.05 | 0.12 | 0.923 | F 69% |
| 68 | 6.15 to 6.41 | 1.02 | 0.12 | 0.921 | F 71% |
| 69 | 6.19 to 6.47 | 1.04 | 0.11 | 0.919 | F 71% |
| 70 | 6.23 to 6.49 | 0.94 | 0.12 | 0.918 | F 71% |
| 71 | 6.32 to 6.55 | 0.93 | 0.12 | 0.916 | F 71% |
| 72 | 6.37 to 6.60 | 0.88 | 0.09 | 0.914 | F 71% |
| 73 | 6.45 to 6.68 | 0.87 | 0.10 | 0.913 | F 70% |
| 74 | 6.50 to 6.75 | 0.87 | 0.11 | 0.911 | F 69% |
| 75 | 6.58 to 6.82 | 0.89 | 0.11 | 0.910 | F 71% |
| 76 | 6.65 to 6.87 | 0.89 | 0.11 | 0.908 | F 72% |
| 77 | 6.71 to 6.94 | 0.90 | 0.13 | 0.906 | F 71% |
| 78 | 6.83 to 7.08 | 0.94 | 0.13 | 0.903 | F 70% |
| 79 | 6.93 to 7.12 | 0.90 | 0.09 | 0.901 | F 70% |
| 80 | 7.02 to 7.26 | 0.91 | 0.10 | 0.898 | F 71% |
| 81 | 7.15 to 7.35 | 0.92 | 0.13 | 0.895 | F 72% |
| 82 | 7.25 to 7.49 | 0.88 | 0.12 | 0.892 | F 73% |
| 83 | 7.27 to 7.64 | 0.90 | 0.13 | 0.889 | F 67% |
| 84 | 7.44 to 7.72 | 0.94 | 0.23 | 0.886 | F 68% |
| 85 | 7.53 to 7.88 | 0.95 | 0.20 | 0.883 | F 71% |
| 86 | 7.72 to 8.05 | 0.90 | 0.15 | 0.879 | F 73% |
| 87 | 7.82 to 8.17 | 0.80 | 0.12 | 0.875 | F 70% |
| 88 | 7.93 to 8.28 | 0.89 | 0.09 | 0.871 | F 67% |
| 89 | 8.03 to 8.39 | 0.89 | 0.08 | 0.868 | F 68% |
| 90 | 8.16 to 8.48 | 0.87 | 0.10 | 0.864 | F 67% |
| 91 | 8.34 to 8.63 | 0.88 | 0.09 | 0.860 | F 67% |
| 92 | 8.44 to 8.75 | 0.89 | 0.09 | 0.855 | F 73% |
| 93 | 8.62 to 8.95 | 1.10 | 0.18 | 0.849 | F 74% |
| 94 | 8.72 to 9.15 | 0.94 | 0.19 | 0.845 | F 75% |
| 95 | 8.96 to 9.38 | 0.98 | 0.21 | 0.841 | F 71% |
| 96 | 9.08 to 9.54 | 1.06 | 0.23 | 0.833 | F 70% |
| 97 | 9.40 to 10.25 | 1.31 | 0.18 | 0.819 | F 80% |
| 98 | 9.70 to 10.66 | 1.35 | 0.21 | 0.807 | F 82% |
| 99 | 9.97 to 10.96 | 1.23 | 0.24 | 0.793 | F 79% |
| 100 | 10.54 to 11.10 | 1.22 | 0.22 | 0.784 | F 79% |
| 101 | 10.95 to 11.49 | 1.30 | 0.30 | 0.771 | F 83% |
| 102 | 11.26 to 11.71 | 1.05 | 0.24 | 0.762 | F 79% |
| 103 | 11.48 to 12.13 | 1.30 | 0.24 | 0.752 | F 83% |
| 104 | 11.85 to 13.00 | 1.33 | 0.13 | 0.733 | F 85% |
| 105 | 11.96 to 13.43 | 1.39 | 0.22 | 0.718 | F 84% |
| 106 | 12.23 to 13.57 | 1.48 | 0.14 | 0.710 | F 82% |
| 107 | 13.31 to 13.68 | 0.87 | 0.24 | 0.688 | F 77% |
| 108 | 13.64 to 14.00 | 0.86 | 0.23 | 0.676 | F 79% |
| 109 | 13.94 to 14.25 | 1.21 | 0.34 | 0.665 | F 82% |
| 110 | 14.26 to 14.77 | 1.17 | 0.31 | 0.653 | F 83% |
| 111 | 14.44 to 15.09 | 0.93 | 0.06 | 0.639 | F 85% |
| 112 | 14.71 to 15.56 | 0.92 | 0.08 | 0.627 | F 88% |
| 113 | 15.01 to 16.03 | 1.13 | 0.11 | 0.612 | F 90% |
| 114 | 15.71 to 16.11 | 0.96 | 0.09 | 0.598 | F 91% |
| 115 | 15.96 to 16.21 | 0.99 | 0.09 | 0.592 | F 92% |
| 116 | 16.09 to 16.35 | 0.94 | 0.11 | 0.587 | F 91% |
| 117 | 16.67 to 16.91 | 0.76 | 0.03 | 0.566 | F 95% |
| 118 | 16.78 to 17.15 | 0.78 | 0.03 | 0.562 | F 90% |
| 119 | 16.93 to 17.94 | 0.60 | 0.05 | 0.543 | F 90% |
| 120 | 17.93 to 18.08 | 0.50 | 0.01 | 0.521 | F 97% |

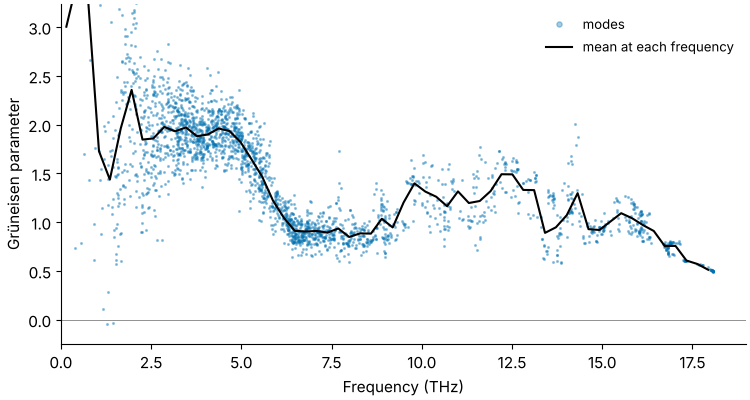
The volume Grüneisen parameters of 2,500 modes of S416 picked at random from the mesh, of which 16 lie outside the plot. A positive one softens as the crystal swells. Modes with a negative one hold 0.1% of the heat capacity at 300 K.

#### Expansion to first order

Warming at a fixed cell builds up a thermal pressure, positive in compression, whose slope with temperature is Σ c·γᵢ/V over the modes, where c is a mode's heat capacity. Letting the cell yield turns that into α = S·Σ c·γ/V. At 300 K, Cv = 2.6646 k per atom and V = 13.779 Å³ per atom, so Cv/V = 2.6699 MPa/K.

| Direction | γ, weighted by heat capacity | Thermal pressure's slope (MPa/K) | α (10⁻⁶/K) |
| --- | --- | --- | --- |
| xx | 1.774 | 4.737 | 26.87 |
| yy | 1.480 | 3.952 | 30.48 |
| zz | 1.240 | 3.312 | 11.19 |
| yz | 0.000 | 0.000 | 0.00 |
| xz | 0.093 | 0.248 | 12.09 |
| xy | 0.000 | 0.000 | 0.00 |

The first three add up to a volume coefficient of 68.5×10⁻⁶/K, and the shears are engineering strains. The tensor's principal values are 9.1, 28.9, 30.5×10⁻⁶/K. Zero-point motion alone swells the static cell by 1.01% in volume. The heat capacity at constant pressure adds T·V·α·C·α, which is 0.0862 k per atom at 300 K.

| T (K) | γ = αBV/Cv | α along a (10⁻⁶/K) | along b | along c | α volume | Volume over the static one (%) | Cp (J/(K mol of atoms)) |
| --- | --- | --- | --- | --- | --- | --- | --- |
| 30 | 2.111 | 1.32 | 7.82 | 0.29 | 9.46 | 1.016 | 2.135 |
| 40 | 1.994 | 3.82 | 11.25 | 1.10 | 16.20 | 1.029 | 3.877 |
| 50 | 1.908 | 6.53 | 14.24 | 2.06 | 22.87 | 1.048 | 5.722 |
| 75 | 1.758 | 12.46 | 19.69 | 4.25 | 36.45 | 1.123 | 9.926 |
| 100 | 1.666 | 16.69 | 23.07 | 5.91 | 45.73 | 1.227 | 13.177 |
| 125 | 1.608 | 19.62 | 25.30 | 7.18 | 52.16 | 1.350 | 15.625 |
| 150 | 1.568 | 21.69 | 26.85 | 8.18 | 56.78 | 1.486 | 17.494 |
| 200 | 1.518 | 24.35 | 28.76 | 9.61 | 62.77 | 1.786 | 20.089 |
| 250 | 1.490 | 25.90 | 29.83 | 10.53 | 66.31 | 2.110 | 21.748 |
| 300 | 1.473 | 26.87 | 30.48 | 11.13 | 68.53 | 2.447 | 22.871 |
| 350 | 1.462 | 27.51 | 30.89 | 11.54 | 70.00 | 2.794 | 23.675 |
| 400 | 1.454 | 27.95 | 31.18 | 11.83 | 71.02 | 3.146 | 24.280 |
| 450 | 1.449 | 28.27 | 31.38 | 12.04 | 71.74 | 3.503 | 24.758 |
| 500 | 1.445 | 28.51 | 31.52 | 12.19 | 72.28 | 3.864 | 25.149 |
| 600 | 1.439 | 28.82 | 31.71 | 12.40 | 72.99 | 4.590 | 25.772 |
| 700 | 1.436 | 29.02 | 31.83 | 12.53 | 73.44 | 5.323 | 26.268 |
| 800 | 1.434 | 29.15 | 31.91 | 12.62 | 73.73 | 6.059 | 26.693 |

Under 30 K the mesh is too coarse for the few modes that count. By 900 K the strain from warming has passed 1.7% in the mean or 3% in one direction, and a theory of first order gives no value.

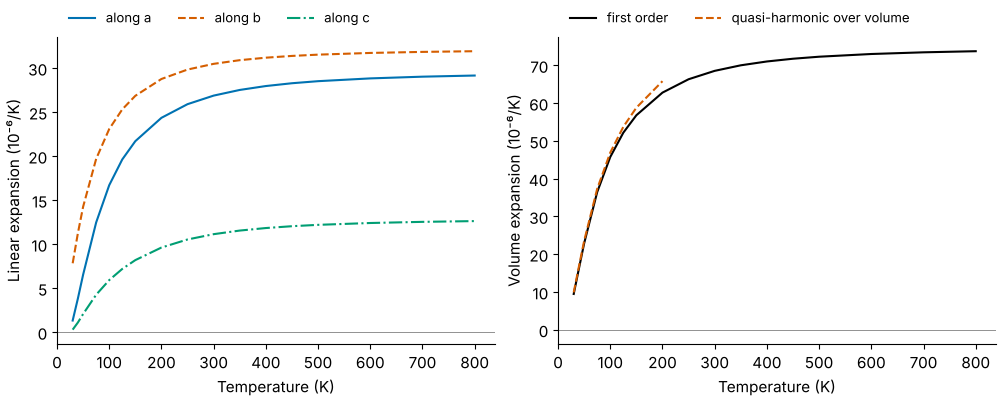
The coefficients of thermal expansion of S416, along the conventional cell's axes to first order (left) and of its volume (right). The first-order curves end before the strain from warming passes 1.7% in the mean or 3% in one direction. The quasi-harmonic curve ends where its least free energy leaves the volumes in the fit, or at 1,000 K.

#### The quasi-harmonic approximation over volume

At each of these volumes the cell's shape and the atoms were relaxed in the static potential, and the phonons were calculated again. Energies are in meV per atom, the static one being measured from the static minimum.

| Change (%) | Volume (Å³/atom) | Static energy | Static pressure (GPa) | Lowest mode (THz) | Mean (THz) | Phonons' free energy at 0 K | 300 K | 600 K | 900 K | In the fit |
| --- | --- | --- | --- | --- | --- | --- | --- | --- | --- | --- |
| −3.5 | 13.297 | 3.34 | 2.322 | 0.30 | 7.046 | 43.71 | 0.92 | −113.73 | −267.24 | yes |
| −2.0 | 13.503 | 1.04 | 1.249 | 0.29 | 6.911 | 42.87 | −0.94 | −117.19 | −272.35 | yes |
| −1.0 | 13.641 | 0.25 | 0.599 | 0.28 | 6.826 | 42.34 | −2.17 | −119.48 | −275.73 | yes |
| 0.0 | 13.779 | 0.00 | 0.000 | 0.28 | 6.744 | 41.84 | −3.38 | −121.76 | −279.10 | yes |
| 1.0 | 13.917 | 0.24 | −0.549 | 0.27 | 6.666 | 41.35 | −4.58 | −124.00 | −282.43 | yes |
| 2.0 | 14.054 | 0.93 | −1.057 | 0.26 | 6.594 | 40.91 | −5.68 | −126.08 | −285.50 | yes |
| 3.5 | 14.261 | 2.76 | −1.773 | 0.33i | 6.487 | 40.24 | −7.32 | −129.13 | −290.00 | no |
| 5.0 | 14.468 | 5.46 | −2.395 | 0.60i | 6.381 | 39.59 | −8.98 | −132.21 | −294.52 | no |
| 7.0 | 14.743 | 10.23 | −3.139 | 0.87i | 6.246 | 38.75 | −11.18 | −136.29 | −300.48 | no |
| 9.5 | 15.088 | 17.89 | −3.978 | 0.98i | 6.090 | 37.79 | −13.72 | −141.01 | −307.42 | no |

Modes that are imaginary or under 0.1 THz are left out of the sums, and take their entropy with them. So the fit uses the longest run of volumes round the static one in which a real lowest mode keeps a third of its frequency, the share that is left out changes by under 0.05%, the cell relaxed, and the results lie on smooth curves.

The static energy is fitted by a third-order Birch–Murnaghan curve, which gives the calculated pressures within 0.01 GPa, and the phonons' free energy by a parabola, which misses it at 300 K by at most 0.028 meV per atom. Their sum F is least at the equilibrium volume. There B = V·∂²F/∂V², α = (∂s/∂V)/B with s the entropy, and Cp = Cv + T·V·B·α².

| T (K) | Volume (Å³/atom) | B (GPa) | α volume (10⁻⁶/K) | The same to first order | Cp (J/(K mol of atoms)) |
| --- | --- | --- | --- | --- | --- |
| 0 | 13.9152 | 56.2 | 0.0 | 0.0 | 0.000 |
| 50 | 13.9213 | 55.9 | 23.5 | 22.9 | 5.873 |
| 75 | 13.9319 | 55.5 | 37.3 | 36.5 | 10.094 |
| 100 | 13.9466 | 55.0 | 46.9 | 45.7 | 13.341 |
| 125 | 13.9643 | 54.5 | 53.7 | 52.2 | 15.781 |
| 150 | 13.9840 | 53.9 | 58.8 | 56.8 | 17.641 |
| 200 | 14.0279 | 52.8 | 65.8 | 62.8 | 20.219 |

By 250 K the least free energy has left the volumes in the fit, and no value is given.

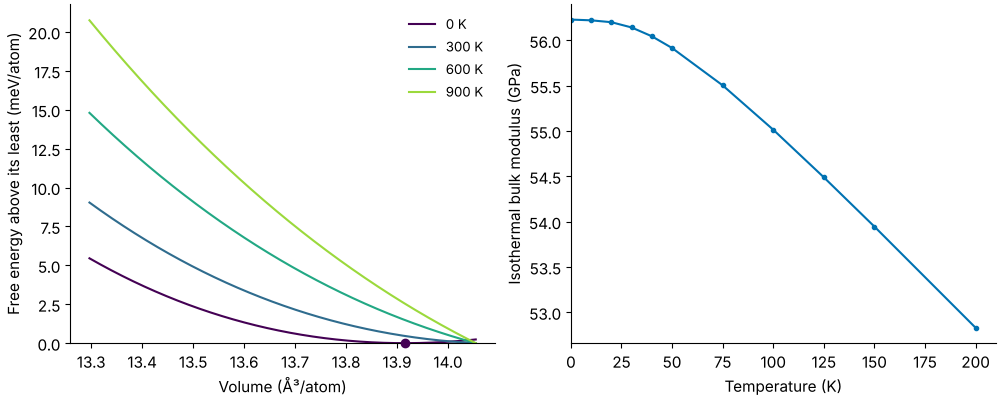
The fitted quasi-harmonic free energy of S416 against volume, each curve measured from its own lowest value, with a dot on each minimum that lies inside the range (left). The bulk modulus is the curvature at the minimum (right).

#### Error bars

The first-order calculation was repeated with a supercell of 160 atoms, a mesh of 8×6×4 and strains of ±1.0%. Its lowest mode is 0.27 THz. At 300 K the two runs give the following.

| Run | α along a (10⁻⁶/K) | along b | along c | α volume | γ = αBV/Cv | Static B (GPa) | Cp (J/(K mol of atoms)) | Entropy (J/(K mol of atoms)) |
| --- | --- | --- | --- | --- | --- | --- | --- | --- |
| Main | 26.87 | 30.48 | 11.13 | 68.53 | 1.47 | 57.39 | 22.87 | 29.17 |
| Repeated | 26.31 | 31.12 | 10.96 | 68.45 | 1.47 | 57.43 | 22.87 | 29.21 |

The route over volume ends at 200 K, so the two theories' difference there is carried to 300 K in proportion to the temperature.

| Value | Source | Arithmetic | Change |
| --- | --- | --- | --- |
| Volume expansion, first order (10⁻⁶/K) | supercell, mesh and strain | 68.45 − 68.53 | −0.08 |
| Volume expansion, first order (10⁻⁶/K) | the two theories | (65.80 − 62.77) × 300/200 | 4.54 |
| Grüneisen parameter, αBV/Cv | supercell, mesh and strain | 1.47 − 1.47 | 0.00 |
| Grüneisen parameter, αBV/Cv | the two theories | 4.54 × 0.0215, which is BV/Cv in 10⁶ K | 0.10 |
| Cp (J/(K mol of atoms)) | supercell, mesh and strain | 22.87 − 22.87 | 0.00 |
| Cp (J/(K mol of atoms)) | the expansion's bar | 2 × 4.54/68.53 × 0.72, which is Cp − Cv | 0.10 |
| Vibrational entropy (J/(K mol of atoms)) | supercell, mesh and strain | 29.21 − 29.17 | 0.04 |
| Static bulk modulus (GPa) | supercell, mesh and strain | 57.43 − 57.39 | 0.04 |

A value's bar is the root of the sum of the squares of its changes, and at least one in the last place that is printed.

### The polymorph's values

| At 300 K | Value | Error bar | The bar covers |
| --- | --- | --- | --- |
| Volume expansion, first order (10⁻⁶/K) | 68.5 | ±4.5 | supercell, mesh and strain; the two theories |
| Grüneisen parameter, αBV/Cv | 1.47 | ±0.10 | supercell, mesh and strain; the two theories |
| Cp (J/(K mol of atoms)) | 22.87 | ±0.10 | supercell, mesh and strain; the expansion's bar |
| Vibrational entropy (J/(K mol of atoms)) | 29.17 | ±0.04 | supercell, mesh and strain |
| Static bulk modulus (GPa) | 57.4 | ±0.1 | supercell, mesh and strain |
| Cp (J/(g K)) | 0.656 | ±0.003 | supercell, mesh and strain; the expansion's bar |
| Debye temperature of the hot limit, from the mean square frequency (K) | 490 | not calculated | nothing |

The linear expansion of S416 at 300 K, to first order and in 10⁻⁶/K, is:

| Run | Along a | Along b | Along c | Least principal value | Middle | Greatest |
| --- | --- | --- | --- | --- | --- | --- |
| Main | 26.9 | 30.5 | 11.1 | 9.1 | 28.9 | 30.5 |
| Repeated with other settings | 26.3 | 31.1 | 11.0 | 8.9 | 28.4 | 31.1 |

As a test, six supercells were drawn from the harmonic phonons' own distribution of displacements, with zero-point motion. This is the rms force that the harmonic constants miss in them, as a share of the whole, at the first of 100, 300 and 600 K where it passes 40%. A large share need not shift an element's mean frequency much.

| T (K) | All atoms of S416 | F | K | Mn | Co | Cu | Zn | Pt |
| --- | --- | --- | --- | --- | --- | --- | --- | --- |
| 300 | 34% | 34% | 46% | 33% | 26% | 33% | 35% | 25% |
| 600 | 53% | 54% | 69% | 39% | 33% | 41% | 51% | 35% |

No bar covers anharmonicity beyond the quasi-harmonic level or the functional's error. The potential has no spins, so magnetic order, its heat capacity and its coupling to the lattice are left out. In S416 53% of the rms force at 600 K isn't harmonic, so its values at that temperature and above are rough. For K in S416 46% of the rms force isn't harmonic at 300 K, so that element's motion is rough from there. No separate long-range electric term is added to the phonons, so the splitting of longitudinal from transverse optical modes is missing at Γ and rough near it. Values above room temperature assume that the phase survives.

## Thermal conductivity of the lattice of polymorph S416

The phonons here are calculated in the learned interatomic potential that was used for the structure search.

Phonons carry heat in two ways. Each mode travels as a particle until it is scattered, which gives κ = Σ c·v·v·τ/V from its heat capacity c, group velocity v and lifetime τ. Where branches lie closer together than their widths, heat also passes between them like a wave. That second part, the coherence, comes from the terms of the Green–Kubo formula that join two different branches at one wave vector, each weighted by a Lorentzian of their difference in frequency with the sum of their widths. It is negligible in simple crystals, but its share grows with temperature, and it can dominate in large or soft cells. Both need the modes' widths, and so the cubic part of the energy.

### Polymorph S416

The structure (40 atoms in the primitive cell) is at rest in the potential, and its harmonic constants come from a supercell of 400 atoms.

#### How anharmonic it is

Six supercells were drawn at each temperature from the harmonic phonons' own distribution of displacements, with zero-point motion and without modes under 0.3 THz. The measure is the rms of the force that the harmonic constants miss, over the rms of the whole force. Perturbation theory is taken here to be rough where that passes 0.4.

| T (K) | All atoms | F | K | Mn | Co | Cu | Zn | Pt |
| --- | --- | --- | --- | --- | --- | --- | --- | --- |
| 100 | 0.210 | 0.202 | 0.266 | 0.224 | 0.219 | 0.203 | 0.242 | 0.190 |
| 300 | 0.338 | 0.336 | 0.463 | 0.331 | 0.260 | 0.332 | 0.353 | 0.248 |
| 600 | 0.529 | 0.535 | 0.692 | 0.389 | 0.327 | 0.409 | 0.508 | 0.351 |

#### Third-order force constants

Each atom of the primitive cell was moved by ±0.03 Å along each axis, together with each atom within 5.22 Å of it, in a supercell of 160 atoms. That took 66,240 supercells. From the force F on a third atom, Φ = −[F(+,+) − F(+,−) − F(−,+) + F(−,−)]/(4h²), where h is the step. The constants were kept for the 41,122 ordered sets of three atoms, the first in the primitive cell, that all lie within that range of one another. They should not depend on the order of the three, and averaging over the orders changed them by 0.55%. They should also sum to zero over any one atom, since moving the whole crystal costs nothing. The cut-off breaks that rule slightly, and restoring it changed them by 0.73%.

#### Widths

A mode decays into two others, or merges with one, at a rate given by the golden rule, and its width is that rate over 2π. The sum runs over a mesh of 105 wave vectors, of which 32 are distinct, with tetrahedra for the conservation of energy. Natural isotopes add a width that doesn't depend on temperature. Widths here are full widths in THz, and a lifetime is τ = 1/(2π × width). These are the optical modes at Γ. The rule fails for a mode that is wider than its frequency, and overstates the isotopes' width in a flat branch. No separate long-range electric term is added to the phonons, so the splitting of longitudinal from transverse optical modes is missing at Γ and rough near it.

| Mode | THz | Width at 100 K | 300 K | 600 K | From isotopes | Lifetime at 300 K (ps) |
| --- | --- | --- | --- | --- | --- | --- |
| 4 | 1.01 | 0.1115 | 0.3958 | 0.8067 | 0.0000 | 0.402 |
| 5 | 1.58 | 0.0707 | 0.2452 | 0.4998 | 0.0000 | 0.649 |
| 6 | 1.69 | 0.0734 | 0.2657 | 0.5431 | 0.0000 | 0.599 |
| 7 | 1.82 | 0.1784 | 0.5934 | 1.2013 | 0.0000 | 0.268 |
| 8 | 1.86 | 0.1867 | 0.6751 | 1.3774 | 0.0000 | 0.236 |
| 9 | 1.92 | 0.0584 | 0.2219 | 0.4560 | 0.0000 | 0.717 |
| 10 | 2.10 | 0.0349 | 0.1309 | 0.2686 | 0.0000 | 1.22 |
| 11 | 2.11 | 0.1121 | 0.3889 | 0.7908 | 0.0001 | 0.409 |
| 12 | 2.21 | 0.0800 | 0.2884 | 0.5896 | 0.0001 | 0.552 |
| 13 | 2.28 | 0.0346 | 0.1277 | 0.2613 | 0.0002 | 1.24 |
| 14 | 2.43 | 0.0694 | 0.2523 | 0.5154 | 0.0003 | 0.630 |
| 15 | 2.50 | 0.0830 | 0.2984 | 0.6094 | 0.0001 | 0.533 |
| 16 | 2.53 | 0.0532 | 0.1961 | 0.4018 | 0.0001 | 0.811 |
| 17 | 2.76 | 0.0755 | 0.2704 | 0.5522 | 0.0001 | 0.588 |
| 18 | 2.88 | 0.0884 | 0.3076 | 0.6271 | 0.0005 | 0.517 |
| 19 | 2.94 | 0.0770 | 0.2725 | 0.5551 | 0.0009 | 0.582 |
| 20 | 3.01 | 0.0613 | 0.2227 | 0.4569 | 0.0008 | 0.712 |
| 21 | 3.11 | 0.0416 | 0.1565 | 0.3220 | 0.0002 | 1.02 |
| 22 | 3.19 | 0.0710 | 0.2476 | 0.5054 | 0.0008 | 0.641 |
| 23 | 3.30 | 0.0740 | 0.2601 | 0.5309 | 0.0013 | 0.609 |
| 24 | 3.33 | 0.0572 | 0.2078 | 0.4259 | 0.0007 | 0.763 |
| 25 | 3.35 | 0.0990 | 0.3383 | 0.6892 | 0.0005 | 0.470 |
| 26 | 3.38 | 0.0628 | 0.2163 | 0.4407 | 0.0016 | 0.730 |
| 27 | 3.47 | 0.0549 | 0.1930 | 0.3932 | 0.0017 | 0.817 |
| 28 | 3.61 | 0.0755 | 0.2646 | 0.5394 | 0.0020 | 0.597 |
| 29 | 3.62 | 0.0617 | 0.2236 | 0.4593 | 0.0008 | 0.710 |
| 30 | 3.68 | 0.0534 | 0.1857 | 0.3786 | 0.0011 | 0.852 |
| 31 | 3.70 | 0.1114 | 0.3609 | 0.7303 | 0.0017 | 0.439 |
| 32 | 3.73 | 0.0683 | 0.2364 | 0.4813 | 0.0011 | 0.670 |
| 33 | 3.80 | 0.0993 | 0.3206 | 0.6479 | 0.0013 | 0.494 |
| 34 | 3.85 | 0.0572 | 0.2030 | 0.4149 | 0.0010 | 0.780 |
| 35 | 3.92 | 0.0763 | 0.2658 | 0.5426 | 0.0007 | 0.597 |
| 36 | 3.96 | 0.0669 | 0.2301 | 0.4688 | 0.0015 | 0.687 |
| 37 | 3.99 | 0.0995 | 0.3216 | 0.6501 | 0.0010 | 0.493 |
| 38 | 4.12 | 0.0779 | 0.2645 | 0.5399 | 0.0011 | 0.599 |
| 39 | 4.13 | 0.1064 | 0.3580 | 0.7274 | 0.0013 | 0.443 |
| 40 | 4.16 | 0.0789 | 0.2659 | 0.5418 | 0.0014 | 0.595 |
| 41 | 4.21 | 0.1080 | 0.3508 | 0.7109 | 0.0013 | 0.452 |
| 42 | 4.22 | 0.1016 | 0.3397 | 0.6916 | 0.0014 | 0.467 |
| 43 | 4.32 | 0.0569 | 0.1926 | 0.3916 | 0.0019 | 0.819 |
| 44 | 4.43 | 0.1128 | 0.3617 | 0.7313 | 0.0017 | 0.438 |
| 45 | 4.58 | 0.1048 | 0.3318 | 0.6705 | 0.0009 | 0.478 |
| 46 | 4.59 | 0.1075 | 0.3405 | 0.6879 | 0.0008 | 0.466 |
| 47 | 4.59 | 0.1030 | 0.3364 | 0.6814 | 0.0014 | 0.471 |
| 48 | 4.66 | 0.1073 | 0.3434 | 0.6956 | 0.0002 | 0.463 |
| 49 | 4.71 | 0.1065 | 0.3442 | 0.6981 | 0.0005 | 0.462 |
| 50 | 4.78 | 0.1145 | 0.3637 | 0.7378 | 0.0010 | 0.436 |
| 51 | 4.90 | 0.1154 | 0.3578 | 0.7233 | 0.0006 | 0.444 |
| 52 | 5.11 | 0.1405 | 0.4507 | 0.9144 | 0.0007 | 0.353 |
| 53 | 5.12 | 0.1196 | 0.3735 | 0.7532 | 0.0007 | 0.425 |
| 54 | 5.18 | 0.1224 | 0.3720 | 0.7476 | 0.0004 | 0.427 |
| 55 | 5.29 | 0.1156 | 0.3731 | 0.7591 | 0.0020 | 0.424 |
| 56 | 5.34 | 0.1235 | 0.3700 | 0.7427 | 0.0007 | 0.429 |
| 57 | 5.42 | 0.1324 | 0.3988 | 0.8018 | 0.0002 | 0.399 |
| 58 | 5.44 | 0.1267 | 0.4006 | 0.8115 | 0.0007 | 0.397 |
| 59 | 5.49 | 0.1365 | 0.4020 | 0.8054 | 0.0038 | 0.392 |
| 60 | 5.53 | 0.1325 | 0.3963 | 0.7974 | 0.0001 | 0.402 |
| 61 | 5.63 | 0.1313 | 0.3855 | 0.7731 | 0.0006 | 0.412 |
| 62 | 5.69 | 0.1503 | 0.4542 | 0.9135 | 0.0004 | 0.350 |
| 63 | 5.73 | 0.1176 | 0.3835 | 0.7810 | 0.0051 | 0.409 |
| 64 | 5.87 | 0.1271 | 0.3816 | 0.7680 | 0.0006 | 0.416 |
| 65 | 5.87 | 0.1178 | 0.3564 | 0.7186 | 0.0005 | 0.446 |
| 66 | 5.99 | 0.0929 | 0.2990 | 0.6089 | 0.0030 | 0.527 |
| 67 | 6.15 | 0.3812 | 1.0601 | 2.1074 | 0.0001 | 0.150 |
| 68 | 6.26 | 0.0969 | 0.3012 | 0.6109 | 0.0012 | 0.526 |
| 69 | 6.33 | 0.1333 | 0.3931 | 0.7888 | 0.0002 | 0.405 |
| 70 | 6.43 | 0.1445 | 0.4074 | 0.8140 | 0.0001 | 0.391 |
| 71 | 6.45 | 0.1135 | 0.3378 | 0.6811 | 0.0005 | 0.470 |
| 72 | 6.49 | 0.1638 | 0.4598 | 0.9178 | 0.0004 | 0.346 |
| 73 | 6.62 | 0.1185 | 0.3533 | 0.7120 | 0.0006 | 0.450 |
| 74 | 6.64 | 0.1967 | 0.5584 | 1.1146 | 0.0001 | 0.285 |
| 75 | 6.75 | 0.1474 | 0.4175 | 0.8335 | 0.0001 | 0.381 |
| 76 | 6.76 | 0.1526 | 0.4385 | 0.8800 | 0.0004 | 0.363 |
| 77 | 6.83 | 0.1278 | 0.3747 | 0.7536 | 0.0002 | 0.425 |
| 78 | 6.95 | 0.1425 | 0.3998 | 0.7984 | 0.0002 | 0.398 |
| 79 | 7.01 | 0.1753 | 0.5233 | 1.0536 | 0.0004 | 0.304 |
| 80 | 7.18 | 0.1489 | 0.4342 | 0.8751 | 0.0002 | 0.366 |
| 81 | 7.18 | 0.1506 | 0.4164 | 0.8302 | 0.0001 | 0.382 |
| 82 | 7.31 | 0.1445 | 0.3974 | 0.7921 | 0.0003 | 0.400 |
| 83 | 7.44 | 0.1372 | 0.3861 | 0.7735 | 0.0004 | 0.412 |
| 84 | 7.47 | 0.1128 | 0.3227 | 0.6473 | 0.0001 | 0.493 |
| 85 | 7.63 | 0.1546 | 0.4099 | 0.8117 | 0.0003 | 0.388 |
| 86 | 7.72 | 0.2016 | 0.5961 | 1.2066 | 0.0001 | 0.267 |
| 87 | 7.85 | 0.1041 | 0.2920 | 0.5854 | 0.0001 | 0.545 |
| 88 | 8.01 | 0.1525 | 0.4025 | 0.7984 | 0.0006 | 0.395 |
| 89 | 8.01 | 0.1528 | 0.4141 | 0.8250 | 0.0011 | 0.383 |
| 90 | 8.17 | 0.1587 | 0.4404 | 0.8818 | 0.0011 | 0.360 |
| 91 | 8.43 | 0.1331 | 0.3765 | 0.7554 | 0.0008 | 0.422 |
| 92 | 8.48 | 0.1729 | 0.4508 | 0.8927 | 0.0011 | 0.352 |
| 93 | 8.89 | 0.1974 | 0.5348 | 1.0690 | 0.0007 | 0.297 |
| 94 | 8.93 | 0.2659 | 0.6951 | 1.3795 | 0.0001 | 0.229 |
| 95 | 9.05 | 0.2122 | 0.6472 | 1.3312 | 0.0002 | 0.246 |
| 96 | 9.49 | 0.2176 | 0.7441 | 1.5418 | 0.0000 | 0.214 |
| 97 | 9.68 | 0.2285 | 0.7270 | 1.4915 | 0.0000 | 0.219 |
| 98 | 9.80 | 0.1506 | 0.3831 | 0.7579 | 0.0000 | 0.415 |
| 99 | 9.91 | 0.2174 | 0.7112 | 1.4613 | 0.0000 | 0.224 |
| 100 | 10.61 | 0.2477 | 0.6929 | 1.3909 | 0.0001 | 0.230 |
| 101 | 11.11 | 0.1899 | 0.5159 | 1.0302 | 0.0001 | 0.308 |
| 102 | 11.26 | 0.1527 | 0.3838 | 0.7605 | 0.0000 | 0.415 |
| 103 | 11.76 | 0.2447 | 0.7165 | 1.4475 | 0.0000 | 0.222 |
| 104 | 12.02 | 0.2638 | 0.7240 | 1.4480 | 0.0000 | 0.220 |
| 105 | 13.33 | 0.3607 | 0.8821 | 1.7277 | 0.0004 | 0.180 |
| 106 | 13.41 | 0.4363 | 1.0110 | 1.9602 | 0.0113 | 0.156 |
| 107 | 13.71 | 0.3795 | 0.9127 | 1.7813 | 0.0009 | 0.174 |
| 108 | 13.73 | 0.3721 | 0.9012 | 1.7600 | 0.0014 | 0.176 |
| 109 | 14.18 | 0.3521 | 0.7900 | 1.5216 | 0.0011 | 0.201 |
| 110 | 14.31 | 0.3160 | 0.7732 | 1.5100 | 0.0000 | 0.206 |
| 111 | 14.57 | 0.2084 | 0.4587 | 0.8801 | 0.0005 | 0.347 |
| 112 | 14.64 | 0.2971 | 0.6954 | 1.3512 | 0.0007 | 0.229 |
| 113 | 15.21 | 0.4388 | 0.9021 | 1.7061 | 0.0005 | 0.176 |
| 114 | 16.09 | 0.3131 | 0.6756 | 1.2882 | 0.0010 | 0.235 |
| 115 | 16.11 | 0.3534 | 0.6854 | 1.2821 | 0.0002 | 0.232 |
| 116 | 16.35 | 0.3044 | 0.6030 | 1.1306 | 0.0000 | 0.264 |
| 117 | 16.85 | 0.0938 | 0.1972 | 0.3753 | 0.0007 | 0.804 |
| 118 | 16.92 | 0.3425 | 0.6081 | 1.1170 | 0.0005 | 0.262 |
| 119 | 16.98 | 0.1846 | 0.3433 | 0.6357 | 0.0000 | 0.464 |
| 120 | 18.08 | 0.1458 | 0.2871 | 0.5358 | 0.0001 | 0.554 |

Over the whole mesh at 300 K, with the branches numbered by frequency and the means weighted by heat capacity:

| Branch | Mean THz | Heat capacity (kJ/(m³ K)) | Mean speed (km/s) | Mean width (THz) | Particle conductivity (mW/(m K)) |
| --- | --- | --- | --- | --- | --- |
| 1 | 1.08 | 24.7 | 1.665 | 0.2181 | 33.1 |
| 2 | 1.32 | 24.7 | 1.389 | 0.1608 | 55.1 |
| 3 | 1.51 | 24.7 | 0.982 | 0.2100 | 13.0 |
| 4 | 1.64 | 24.9 | 0.984 | 0.2058 | 13.0 |
| 5 | 1.80 | 24.9 | 0.847 | 0.2104 | 6.3 |
| 6 | 1.92 | 24.9 | 0.912 | 0.2351 | 6.3 |
| 7 | 2.03 | 24.8 | 0.828 | 0.2335 | 5.6 |
| 8 | 2.15 | 24.8 | 0.851 | 0.2587 | 5.0 |
| 9 | 2.23 | 24.8 | 0.758 | 0.2394 | 4.3 |
| 10 | 2.33 | 24.8 | 0.815 | 0.2439 | 5.2 |
| 11 | 2.42 | 24.7 | 0.723 | 0.2370 | 4.0 |
| 12 | 2.52 | 24.7 | 0.597 | 0.2397 | 3.0 |
| 13 | 2.61 | 24.7 | 0.571 | 0.2555 | 1.9 |
| 14 | 2.69 | 24.7 | 0.567 | 0.2476 | 2.0 |
| 15 | 2.77 | 24.6 | 0.631 | 0.2578 | 2.4 |
| 16 | 2.84 | 24.6 | 0.508 | 0.2647 | 1.7 |
| 17 | 2.91 | 24.6 | 0.519 | 0.2622 | 1.7 |
| 18 | 2.97 | 24.6 | 0.512 | 0.2628 | 1.7 |
| 19 | 3.04 | 24.6 | 0.474 | 0.2700 | 1.6 |
| 20 | 3.12 | 24.5 | 0.484 | 0.2730 | 1.4 |
| 21 | 3.20 | 24.5 | 0.448 | 0.2508 | 1.2 |
| 22 | 3.25 | 24.5 | 0.372 | 0.2526 | 1.0 |
| 23 | 3.31 | 24.5 | 0.291 | 0.2564 | 0.6 |
| 24 | 3.36 | 24.5 | 0.311 | 0.2616 | 0.6 |
| 25 | 3.42 | 24.4 | 0.333 | 0.2825 | 0.7 |
| 26 | 3.46 | 24.4 | 0.273 | 0.2626 | 0.5 |
| 27 | 3.52 | 24.4 | 0.270 | 0.2764 | 0.4 |
| 28 | 3.57 | 24.4 | 0.336 | 0.2806 | 0.7 |
| 29 | 3.63 | 24.4 | 0.306 | 0.2871 | 0.6 |
| 30 | 3.68 | 24.3 | 0.303 | 0.2968 | 0.6 |
| 31 | 3.72 | 24.3 | 0.293 | 0.2934 | 0.4 |
| 32 | 3.78 | 24.3 | 0.306 | 0.3015 | 0.5 |
| 33 | 3.83 | 24.3 | 0.285 | 0.3081 | 0.5 |
| 34 | 3.89 | 24.3 | 0.317 | 0.2987 | 0.5 |
| 35 | 3.95 | 24.2 | 0.337 | 0.3036 | 0.7 |
| 36 | 4.00 | 24.2 | 0.277 | 0.3171 | 0.5 |
| 37 | 4.06 | 24.2 | 0.345 | 0.3035 | 0.6 |
| 38 | 4.11 | 24.2 | 0.356 | 0.3061 | 0.7 |
| 39 | 4.17 | 24.1 | 0.340 | 0.3333 | 0.6 |
| 40 | 4.23 | 24.1 | 0.326 | 0.3416 | 0.5 |
| 41 | 4.28 | 24.1 | 0.401 | 0.3394 | 0.7 |
| 42 | 4.35 | 24.1 | 0.318 | 0.3927 | 0.5 |
| 43 | 4.41 | 24.0 | 0.356 | 0.3919 | 0.5 |
| 44 | 4.48 | 24.0 | 0.339 | 0.3835 | 0.5 |
| 45 | 4.54 | 24.0 | 0.309 | 0.3917 | 0.5 |
| 46 | 4.61 | 23.9 | 0.390 | 0.3854 | 0.6 |
| 47 | 4.67 | 23.9 | 0.347 | 0.3646 | 0.5 |
| 48 | 4.74 | 23.9 | 0.396 | 0.3641 | 0.7 |
| 49 | 4.81 | 23.9 | 0.345 | 0.3582 | 0.6 |
| 50 | 4.86 | 23.8 | 0.377 | 0.3596 | 0.7 |
| 51 | 4.93 | 23.8 | 0.339 | 0.3742 | 0.5 |
| 52 | 4.99 | 23.8 | 0.417 | 0.3589 | 0.8 |
| 53 | 5.06 | 23.7 | 0.460 | 0.3647 | 0.9 |
| 54 | 5.13 | 23.7 | 0.370 | 0.3593 | 0.6 |
| 55 | 5.19 | 23.7 | 0.360 | 0.3566 | 0.6 |
| 56 | 5.27 | 23.6 | 0.416 | 0.3645 | 0.7 |
| 57 | 5.33 | 23.6 | 0.408 | 0.3665 | 0.7 |
| 58 | 5.40 | 23.5 | 0.372 | 0.3899 | 0.5 |
| 59 | 5.50 | 23.5 | 0.325 | 0.4020 | 0.4 |
| 60 | 5.58 | 23.5 | 0.295 | 0.4060 | 0.3 |
| 61 | 5.64 | 23.4 | 0.328 | 0.3987 | 0.5 |
| 62 | 5.72 | 23.4 | 0.393 | 0.3927 | 0.6 |
| 63 | 5.80 | 23.3 | 0.460 | 0.3811 | 0.9 |
| 64 | 5.89 | 23.3 | 0.404 | 0.3749 | 0.6 |
| 65 | 5.99 | 23.2 | 0.379 | 0.3866 | 0.6 |
| 66 | 6.08 | 23.2 | 0.528 | 0.3952 | 1.1 |
| 67 | 6.18 | 23.1 | 0.424 | 0.4160 | 0.6 |
| 68 | 6.26 | 23.1 | 0.373 | 0.4223 | 0.5 |
| 69 | 6.32 | 23.0 | 0.396 | 0.4848 | 0.5 |
| 70 | 6.38 | 23.0 | 0.334 | 0.5011 | 0.3 |
| 71 | 6.45 | 22.9 | 0.347 | 0.4655 | 0.4 |
| 72 | 6.50 | 22.9 | 0.293 | 0.4488 | 0.3 |
| 73 | 6.57 | 22.9 | 0.333 | 0.4583 | 0.4 |
| 74 | 6.63 | 22.8 | 0.368 | 0.4311 | 0.5 |
| 75 | 6.70 | 22.8 | 0.374 | 0.4419 | 0.5 |
| 76 | 6.77 | 22.7 | 0.420 | 0.4397 | 0.6 |
| 77 | 6.85 | 22.7 | 0.494 | 0.4513 | 0.8 |
| 78 | 6.94 | 22.6 | 0.356 | 0.4241 | 0.5 |
| 79 | 7.03 | 22.6 | 0.398 | 0.4359 | 0.6 |
| 80 | 7.15 | 22.5 | 0.457 | 0.4472 | 0.7 |
| 81 | 7.25 | 22.4 | 0.418 | 0.4372 | 0.6 |
| 82 | 7.35 | 22.4 | 0.470 | 0.4171 | 0.8 |
| 83 | 7.46 | 22.3 | 0.552 | 0.4316 | 1.1 |
| 84 | 7.58 | 22.2 | 0.380 | 0.4283 | 0.5 |
| 85 | 7.68 | 22.1 | 0.450 | 0.4347 | 0.7 |
| 86 | 7.82 | 22.0 | 0.515 | 0.3983 | 1.0 |
| 87 | 7.96 | 21.9 | 0.522 | 0.4002 | 1.0 |
| 88 | 8.09 | 21.8 | 0.438 | 0.4223 | 0.7 |
| 89 | 8.20 | 21.7 | 0.518 | 0.4226 | 0.9 |
| 90 | 8.33 | 21.7 | 0.564 | 0.4213 | 1.0 |
| 91 | 8.48 | 21.5 | 0.398 | 0.4327 | 0.6 |
| 92 | 8.64 | 21.4 | 0.482 | 0.4599 | 0.9 |
| 93 | 8.84 | 21.3 | 0.501 | 0.5705 | 0.7 |
| 94 | 8.96 | 21.2 | 0.430 | 0.4985 | 0.6 |
| 95 | 9.10 | 21.1 | 0.504 | 0.5358 | 0.9 |
| 96 | 9.33 | 20.9 | 0.753 | 0.5549 | 1.8 |
| 97 | 9.77 | 20.5 | 1.291 | 0.7015 | 2.9 |
| 98 | 10.12 | 20.2 | 1.267 | 0.6657 | 2.9 |
| 99 | 10.54 | 19.9 | 1.309 | 0.6282 | 3.3 |
| 100 | 10.81 | 19.6 | 1.002 | 0.6343 | 1.9 |
| 101 | 11.17 | 19.3 | 1.129 | 0.6269 | 2.4 |
| 102 | 11.46 | 19.1 | 0.771 | 0.4990 | 1.4 |
| 103 | 11.73 | 18.8 | 0.958 | 0.6396 | 1.7 |
| 104 | 12.24 | 18.4 | 1.733 | 0.7155 | 5.3 |
| 105 | 12.66 | 18.0 | 2.229 | 0.7633 | 7.3 |
| 106 | 12.89 | 17.8 | 2.143 | 0.7889 | 6.7 |
| 107 | 13.48 | 17.2 | 0.491 | 0.7294 | 0.4 |
| 108 | 13.80 | 16.9 | 0.576 | 0.7114 | 0.5 |
| 109 | 14.12 | 16.7 | 0.647 | 0.7450 | 0.6 |
| 110 | 14.45 | 16.3 | 0.628 | 0.7616 | 0.6 |
| 111 | 14.81 | 16.0 | 0.836 | 0.6477 | 1.1 |
| 112 | 15.14 | 15.7 | 1.194 | 0.6846 | 2.1 |
| 113 | 15.53 | 15.3 | 1.318 | 0.7632 | 2.4 |
| 114 | 15.93 | 15.0 | 0.524 | 0.6403 | 0.4 |
| 115 | 16.08 | 14.8 | 0.306 | 0.6844 | 0.1 |
| 116 | 16.23 | 14.7 | 0.380 | 0.6375 | 0.2 |
| 117 | 16.79 | 14.2 | 0.288 | 0.4822 | 0.2 |
| 118 | 16.92 | 14.1 | 0.463 | 0.5550 | 0.4 |
| 119 | 17.42 | 13.6 | 1.501 | 0.2916 | 7.8 |
| 120 | 18.05 | 13.1 | 0.195 | 0.2770 | 0.2 |

The heat capacity comes to 2.67 MJ/(m³ K), and the last column to 0.270 W/(m K). The mean mode moves at 0.55 km/s and has a width of 0.39 THz, against a mean spacing between branches of 18.08/120 = 0.15 THz. Weighted by the particle conductivity, the median speed is 1.59 km/s, the median lifetime 0.72 ps and the median mean free path 0.81 nm.

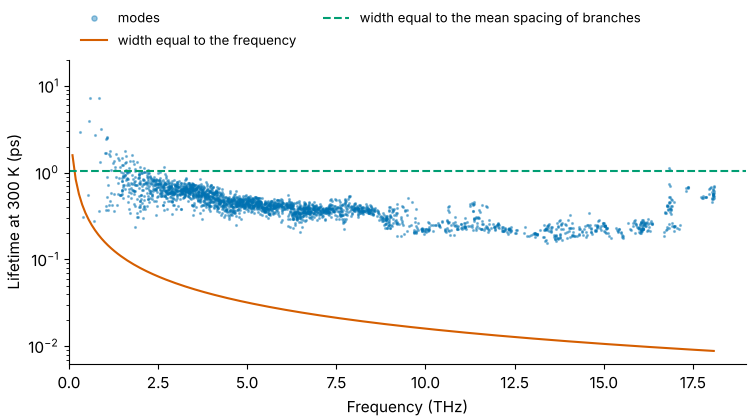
The lifetimes at 300 K of 2,500 modes of S416, picked at random from the mesh's distinct wave vectors. Modes below the dashed line overlap their neighbours, as do some above it where branches crowd. Below the solid line a mode would hardly oscillate, and 1 of those drawn lies there.

#### The conductivity

Conductivities are in W/(m K). x, y and z are the Cartesian axes in which the conventional cell's unit vectors are a = (1.000, 0.000, 0.000), b = (0.000, 1.000, 0.000), c = (−0.005, 0.000, 1.000).

| T (K) | xx | yy | zz | yz | xz | xy | Mean as particles | Mean between branches | Mean in total | Width ÷ frequency, capped at 100%, mean by heat capacity |
| --- | --- | --- | --- | --- | --- | --- | --- | --- | --- | --- |
| 50 | 2.221 | 1.627 | 1.203 | 0.000 | −0.037 | 0.000 | 1.557 | 0.127 | 1.684 | 1.1% |
| 100 | 1.399 | 0.997 | 0.844 | 0.000 | −0.023 | 0.000 | 0.686 | 0.394 | 1.080 | 2.6% |
| 150 | 1.323 | 0.902 | 0.845 | 0.000 | −0.018 | 0.000 | 0.478 | 0.546 | 1.023 | 3.8% |
| 200 | 1.301 | 0.862 | 0.856 | 0.000 | −0.015 | 0.000 | 0.378 | 0.629 | 1.007 | 5.1% |
| 300 | 1.251 | 0.814 | 0.862 | 0.000 | −0.011 | 0.000 | 0.270 | 0.705 | 0.975 | 7.5% |
| 400 | 1.194 | 0.779 | 0.855 | 0.000 | −0.008 | 0.000 | 0.210 | 0.733 | 0.943 | 9.9% |
| 500 | 1.141 | 0.753 | 0.844 | 0.000 | −0.005 | 0.000 | 0.171 | 0.742 | 0.913 | 12.3% |
| 600 | 1.094 | 0.731 | 0.832 | 0.000 | −0.003 | 0.000 | 0.144 | 0.741 | 0.885 | 14.7% |
| 750 | 1.033 | 0.703 | 0.812 | 0.000 | −0.001 | 0.000 | 0.116 | 0.733 | 0.849 | 18.3% |
| 900 | 0.982 | 0.679 | 0.792 | 0.000 | 0.001 | 0.000 | 0.097 | 0.720 | 0.818 | 21.9% |

At 300 K the principal values are 0.814, 0.861 and 1.25, and the terms between branches give 72% of the mean. From 300 to 600 K the mean goes as T to the power −0.14, where particles with a classical heat capacity would give −1. The value at 50 K hangs on few modes, and is the least sure.

With the heat capacity C, the mean conductivity gives the diffusivity κ/C, which sets how fast a change of temperature spreads, and the effusivity √(κC), which sets how much heat a surface takes up.

| T (K) | κ (W/(m K)) | C (MJ/(m³ K)) | Diffusivity (mm²/s) | Effusivity (W √s/(m² K)) |
| --- | --- | --- | --- | --- |
| 100 | 1.08 | 1.57 | 0.686 | 1300 |
| 300 | 0.975 | 2.67 | 0.365 | 1610 |
| 600 | 0.885 | 2.91 | 0.304 | 1610 |

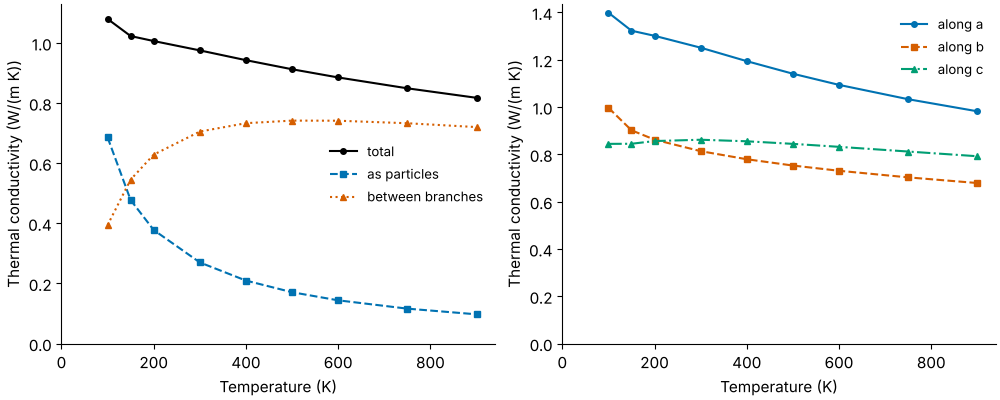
The lattice's thermal conductivity of S416, from the first run (on a mesh, with Lorentzian lines), as the mean over directions with its two parts (left), and in total along the conventional cell's axes (right).

#### Which phonons carry it

| Frequency (THz) | Particle conductivity at 300 K (mW/(m K)) |
| --- | --- |
| 0.00 to 0.90 | 44.1 |
| 0.90 to 1.81 | 74.2 |
| 1.81 to 2.71 | 39.7 |
| 2.71 to 3.62 | 16.1 |
| 3.62 to 4.52 | 8.8 |
| 4.52 to 5.43 | 8.6 |
| 5.43 to 6.33 | 6.4 |
| 6.33 to 7.24 | 6.0 |
| 7.24 to 8.14 | 6.1 |
| 8.14 to 9.04 | 4.6 |
| 9.04 to 9.95 | 5.0 |
| 9.95 to 10.85 | 7.7 |
| 10.85 to 11.76 | 5.5 |
| 11.76 to 12.66 | 10.6 |
| 12.66 to 13.57 | 9.9 |
| 13.57 to 14.47 | 1.3 |
| 14.47 to 15.37 | 3.7 |
| 15.37 to 16.28 | 3.1 |
| 16.28 to 17.18 | 0.7 |
| 17.18 to 18.09 | 7.9 |

| Mean free path up to (nm) | Share of the particle conductivity |
| --- | --- |
| 0.12 | 1.7% |
| 0.24 | 11.3% |
| 0.48 | 32.7% |
| 0.96 | 53.3% |
| 1.9 | 65.1% |
| 3.9 | 74.1% |
| 7.7 | 81.4% |
| 15 | 91.3% |

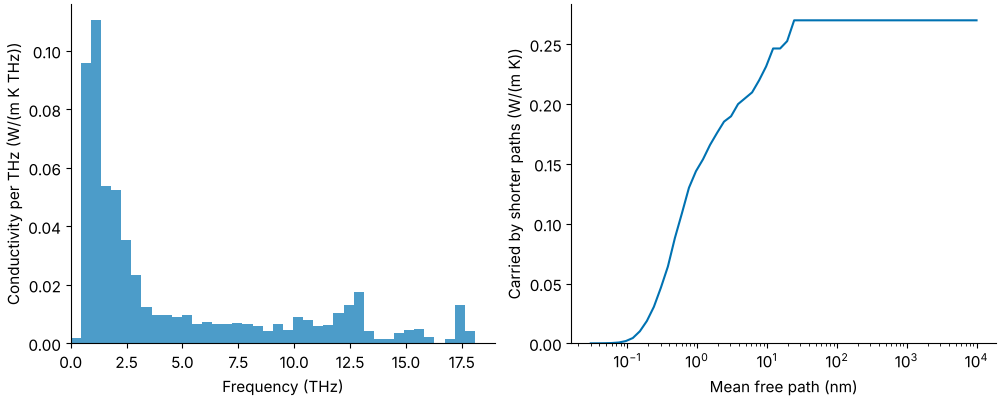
Which phonons of S416 carry the particle part of the conductivity at 300 K, by frequency (left) and accumulated over mean free path (right). Half of it comes from under 2.1 THz, and half from paths shorter than 0.81 nm.

Walls a distance L apart add a rate of about v/L to each mode. This is the mean conductivity with them, taking the terms between branches as unchanged, beside that of an isotopically pure crystal.

| T (K) | Large crystal | L = 10 nm | L = 30 nm | L = 100 nm | L = 1,000 nm | No isotopes |
| --- | --- | --- | --- | --- | --- | --- |
| 100 | 1.08 | 0.780 | 0.895 | 0.993 | 1.07 | 1.08 |
| 300 | 0.975 | 0.925 | 0.951 | 0.966 | 0.974 | 0.976 |
| 600 | 0.885 | 0.869 | 0.879 | 0.883 | 0.885 | 0.885 |

#### Convergence

At 300 K, as means over directions in W/(m K):

| Run | Wave vectors | Range of the constants (Å) | As particles | Between branches | Total |
| --- | --- | --- | --- | --- | --- |
| Main | 105 | 5.22 | 0.270 | 0.705 | 0.975 |
| Coarser mesh | 40 | 5.22 | 0.200 | 0.725 | 0.925 |
| Coarser mesh and shorter range | 40 | 4.29 | 0.198 | 0.725 | 0.923 |

The runs' differences give an error bar on the mean at 300 K. Where the finer mesh gives more, what a mesh misses is taken to go as its spacing.

| Source | Arithmetic | Change (W/(m K)) |
| --- | --- | --- |
| Mesh, carried on to an endless one | (0.975 − 0.925)/(∛(105/40) − 1) | 0.132 |
| Range of the constants | 0.923 − 0.925 | −0.002 |

The root of the sum of their squares is 0.132 W/(m K).

A finite mesh misses the longest sound waves, and relaxation times treat collisions that keep the crystal momentum as if they resisted the flow. Both tend to make the value too low, and leaving out four-phonon scattering and defects makes it too high.

### The polymorph's values

At 300 K the mean is 0.98 ± 0.13 W/(m K). That bar is the mean's alone, and covers the mesh and the range of the third-order constants, but those constants weren't tested against DFT for S416. It doesn't cover the harmonic supercell's size, four-phonon scattering, the shift of frequencies with temperature or defects, which may matter more.

At 300 K S416 conducts 1.25, 0.814 and 0.862 W/(m K) along its conventional axes a, b and c. Half of its particle part comes from mean free paths under 0.81 nm, and grains of 30 nm would bring the mean down to 0.951 W/(m K).

The potential has no spins, so magnetic order, its heat capacity and its coupling to the lattice are left out. In S416 53% of the rms force at 600 K isn't harmonic, so its values at that temperature and above are rough. For K in S416 46% of the rms force isn't harmonic at 300 K, so that element's motion is rough from there. No separate long-range electric term is added to the phonons, so the splitting of longitudinal from transverse optical modes is missing at Γ and rough near it. The values are for a perfect crystal, and assume that the phase survives at each temperature.

The mesh misses the longest sound waves, which its part of the bar doesn't cover. In other structures that left the conductivity too low as a rule, most of all when cold. The Lorentzian lines also overstate the terms between branches, by up to 2% of the mean at 300 K in a rough test with damped oscillators, and by more when hot.



Further known sources of error: the mesh of k-points or wave vectors.

## Inelastic neutron scattering of polymorph S416

The phonons here are calculated in the learned interatomic potential that was used for the structure search.

A neutron that creates a phonon loses that phonon's energy, so the scattering at each momentum transfer Q maps the spectrum. For one mode of angular frequency ω and eigenvector e, the strength is |Σ b·exp(−Q·U·Q/2)·(Q·e)/√m|²·(n + 1)·ħ/(2ω). Σ runs over the primitive cell's N atoms, b is the natural element's coherent scattering length in pymatgen's table, U the atom's mean square displacement, m its mass and n the mode's occupation. The dynamical matrix is taken at Q with the atoms' positions in its phases, so e already holds the phase factor through which the atoms interfere. S(Q, E) is the sum of the strengths in an energy bin, averaged over the directions of Q, and divided by N and by the bin's width. Modes under 0.1 THz are left out.

### Polymorph S416

The phonons are the learned potential's, from a supercell of 400 atoms. In each of 40 shells of Q, 0.25 1/Å thick, 100 vectors were drawn at random. The table gives S(Q, E) in thousandths of fm² per meV and atom, averaged over ranges of Q in 1/Å. Empty rows are skipped. Below the optical modes the scattering comes from few of the vectors, and is the least sure. Warming fills the low modes, but its thermal factor also weakens every one-phonon line, so the warm spectrum can lie under the cold one at high energies.

| Energy (meV) | 20 K, Q 0 to 2 | 20 K, Q 2 to 4 | 20 K, Q 4 to 6 | 20 K, Q 6 to 8 | 20 K, Q 8 to 10 | 300 K, Q 2 to 10 |
| --- | --- | --- | --- | --- | --- | --- |
| 0.0 to 1.9 | 0.3 | 3.4 | 8.0 | 40.6 | 32.4 | 121.5 |
| 1.9 to 3.9 | 0.8 | 11.4 | 38.5 | 59.8 | 89.8 | 184.9 |
| 3.9 to 5.8 | 1.4 | 21.7 | 57.4 | 94.7 | 139.7 | 195.0 |
| 5.8 to 7.8 | 2.5 | 37.7 | 105.1 | 184.5 | 231.6 | 290.7 |
| 7.8 to 9.7 | 2.6 | 40.7 | 103.0 | 182.4 | 237.2 | 234.6 |
| 9.7 to 11.7 | 2.7 | 38.0 | 101.6 | 184.7 | 232.9 | 203.0 |
| 11.7 to 13.6 | 3.2 | 38.5 | 102.6 | 181.2 | 232.7 | 179.1 |
| 13.6 to 15.6 | 3.6 | 39.6 | 100.3 | 176.5 | 233.7 | 161.3 |
| 15.6 to 17.5 | 3.7 | 35.5 | 88.8 | 160.8 | 209.1 | 131.1 |
| 17.5 to 19.4 | 4.0 | 30.9 | 75.7 | 131.4 | 183.9 | 100.2 |
| 19.4 to 21.4 | 4.7 | 32.7 | 76.0 | 136.6 | 188.2 | 97.6 |
| 21.4 to 23.3 | 4.6 | 29.8 | 67.7 | 126.1 | 169.0 | 85.1 |
| 23.3 to 25.3 | 3.5 | 22.5 | 54.7 | 93.9 | 136.0 | 63.5 |
| 25.3 to 27.2 | 4.7 | 27.0 | 67.1 | 117.7 | 162.0 | 70.4 |
| 27.2 to 29.2 | 4.0 | 21.1 | 52.7 | 90.9 | 132.3 | 54.7 |
| 29.2 to 31.1 | 2.9 | 15.1 | 38.0 | 65.4 | 92.1 | 38.7 |
| 31.1 to 33.1 | 2.2 | 12.1 | 29.9 | 52.4 | 76.1 | 29.8 |
| 33.1 to 35.0 | 1.8 | 10.7 | 27.1 | 46.9 | 69.2 | 27.3 |
| 35.0 to 36.9 | 1.3 | 8.2 | 20.6 | 34.8 | 48.8 | 20.1 |
| 36.9 to 38.9 | 1.0 | 6.9 | 15.5 | 30.3 | 44.5 | 17.2 |
| 38.9 to 40.8 | 0.2 | 3.3 | 8.7 | 13.9 | 20.0 | 8.6 |
| 40.8 to 42.8 | 0.2 | 2.7 | 8.3 | 14.6 | 19.3 | 8.4 |
| 42.8 to 44.7 | 0.3 | 3.5 | 10.3 | 16.7 | 24.8 | 10.0 |
| 44.7 to 46.7 | 0.3 | 3.3 | 9.4 | 16.2 | 23.5 | 9.5 |
| 46.7 to 48.6 | 0.6 | 4.4 | 10.7 | 19.3 | 27.4 | 11.0 |
| 48.6 to 50.6 | 0.4 | 2.8 | 7.8 | 12.9 | 20.9 | 7.8 |
| 50.6 to 52.5 | 0.3 | 2.2 | 5.1 | 8.6 | 15.1 | 5.5 |
| 52.5 to 54.4 | 0.3 | 1.7 | 3.5 | 6.2 | 9.3 | 3.6 |
| 54.4 to 56.4 | 0.6 | 3.0 | 7.4 | 11.7 | 21.7 | 7.4 |
| 56.4 to 58.3 | 0.7 | 3.1 | 8.6 | 13.1 | 22.7 | 8.1 |
| 58.3 to 60.3 | 0.7 | 3.3 | 7.6 | 13.3 | 23.2 | 8.0 |
| 60.3 to 62.2 | 0.7 | 2.8 | 7.3 | 11.9 | 20.0 | 6.9 |
| 62.2 to 64.2 | 0.5 | 2.0 | 5.3 | 7.9 | 14.1 | 4.8 |
| 64.2 to 66.1 | 0.6 | 2.4 | 5.9 | 10.5 | 16.1 | 5.6 |
| 66.1 to 68.1 | 1.1 | 4.4 | 11.7 | 20.1 | 29.8 | 10.4 |
| 68.1 to 70.0 | 0.6 | 3.0 | 8.2 | 14.4 | 21.2 | 7.4 |
| 70.0 to 71.9 | 0.3 | 1.4 | 3.6 | 5.6 | 10.5 | 3.2 |
| 71.9 to 73.9 | 0.2 | 0.8 | 1.9 | 3.6 | 4.7 | 1.5 |
| 73.9 to 75.8 | 0.4 | 1.8 | 5.1 | 8.2 | 12.2 | 3.5 |

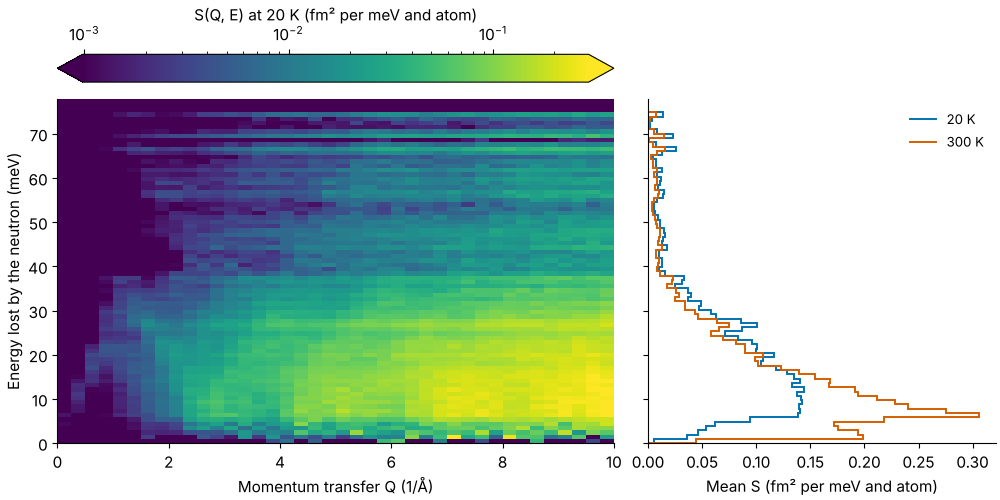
The coherent one-phonon scattering by a powder of S416 at 20 K (left, on a logarithmic scale), and its mean over Q from 2 to 10 1/Å at two temperatures (right). The speckle comes from sampling 100 vectors in each shell of Q.

These are the peaks of the mean spectrum at 20 K. A peak is a bin, 0.97 meV wide, that stands over three combined standard errors above the dip between it and any higher one. The search starts after the first bin that lies wholly above 0.1 THz, and at most the ten highest are listed.

| Energy (meV) | THz | S (fm² per meV and atom) | Standard error of S over ten batches of directions |
| --- | --- | --- | --- |
| 12.2 | 2.94 | 0.1444 | ±0.0019 |
| 14.1 | 3.41 | 0.1403 | ±0.0013 |
| 19.9 | 4.82 | 0.1167 | ±0.0015 |
| 26.7 | 6.46 | 0.1005 | ±0.0012 |
| 33.5 | 8.11 | 0.0399 | ±0.0004 |
| 37.4 | 9.05 | 0.0328 | ±0.0006 |
| 44.2 | 10.70 | 0.0172 | ±0.0005 |
| 47.2 | 11.40 | 0.0160 | ±0.0005 |
| 66.6 | 16.10 | 0.0254 | ±0.0007 |
| 69.5 | 16.81 | 0.0227 | ±0.0007 |

### Limits

As a test, six supercells were drawn from the harmonic phonons' own distribution of displacements, with zero-point motion. This is the rms force that the harmonic constants miss in them, as a share of the whole, at the first of 100, 300 and 600 K where it passes 40%. A large share need not shift an element's mean frequency much.

| T (K) | All atoms of S416 | F | K | Mn | Co | Cu | Zn | Pt |
| --- | --- | --- | --- | --- | --- | --- | --- | --- |
| 300 | 34% | 34% | 46% | 33% | 26% | 33% | 35% | 25% |
| 600 | 53% | 54% | 69% | 39% | 33% | 41% | 51% | 35% |

The bars cover the sampling alone. Incoherent scattering, absorption, scattering by several phonons and the modes' widths are left out, as is which Q and E an instrument can reach. In S416 53% of the rms force at 600 K isn't harmonic, so its values at that temperature and above are rough. For K in S416 46% of the rms force isn't harmonic at 300 K, so that element's motion is rough from there. No separate long-range electric term is added to the phonons, so the splitting of longitudinal from transverse optical modes is missing at Γ and rough near it. The potential has no spins, and magnetic scattering is left out.

## Powder patterns and thermal motion of polymorph S416

DFT here is VASP in r²SCAN+rVV10.

The phonons here are calculated in the learned interatomic potential that was used for the structure search.

A powder pattern is how a laboratory would recognise the phase. The lines' places follow from the cell by Bragg's law, λ = 2d sin θ, and their strengths from the structure factor F = Σ f·exp(−2π² g·U·g)·exp(2πi g·r), summed over the atoms. Here g is the reciprocal vector of length 1/d, r an atom's place, U its tensor of mean square displacements, and f its scattering strength. For X-rays f starts at the atomic number and falls with sin θ/λ, and for neutrons it's a fixed length, which doesn't grow with the atomic number. Both come from standard tables for neutral, natural atoms. The wavelength is set to λ = 1.5406 Å (copper Kα₁) throughout.

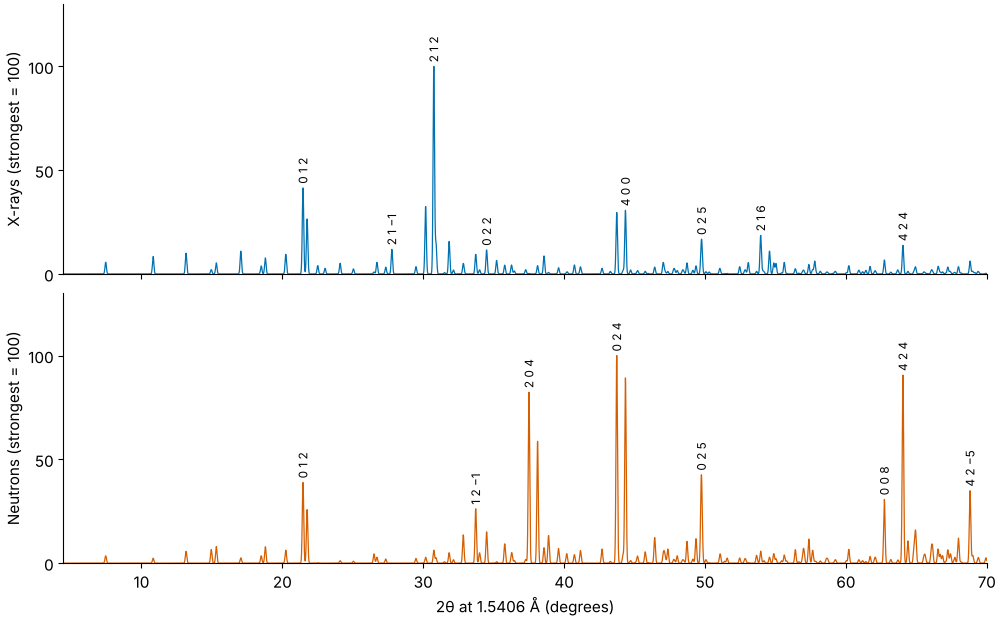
The calculated powder pattern of S416, for X-rays (top) and neutrons (bottom). Lines are given a full width of 0.12°, and some strong peaks are labelled, in the conventional cell of S416, by the reflection that adds the most at their top.

### Polymorph S416

DFT's static cell, in P2, has a = 8.084, b = 5.724 and c = 11.787 Å, with α = 90.0°, β = 90.2° and γ = 90.0°. The thermal strain comes from the learned potential's phonons in twelve strained cells. To first order it is the elastic compliance times Σ E·γ/V, where E is a mode's energy with its zero-point part, γ its Grüneisen tensor and V the volume. At 300 K that gives 0.98%, 1.02% and 0.45% along a, b and c. The cell then has a = 8.163, b = 5.782 and c = 11.840 Å, with α = 90.0°, β = 90.0° and γ = 90.0°, which is 2.5% larger in volume. The fractional coordinates are left as DFT's.

#### Thermal motion

An atom of mass m has U = Σ E·e·e*/(m·ω²), averaged over the mesh's wave vectors and summed over the branches, where E is a mode's energy with its zero-point part and e the atom's part of its eigenvector. These come from the learned potential's harmonic phonons, on a mesh of 10×8×6. A finite mesh misses a little of the longest waves' motion. At 300 K the distinct sites have the following, in Å², with B = 8π²U for the mean.

| Element and Wyckoff letter | x | y | z | Least U | Middle | Greatest | Mean U | B |
| --- | --- | --- | --- | --- | --- | --- | --- | --- |
| F e | 0.9948 | 0.8196 | 0.8789 | 0.0082 | 0.0217 | 0.0248 | 0.0182 | 1.44 |
| F e | 0.5060 | 0.3412 | 0.3666 | 0.0090 | 0.0239 | 0.0272 | 0.0200 | 1.58 |
| F e | 0.9946 | 0.2012 | 0.3795 | 0.0111 | 0.0203 | 0.0246 | 0.0187 | 1.47 |
| F e | 0.5047 | 0.7866 | 0.8840 | 0.0074 | 0.0161 | 0.0219 | 0.0151 | 1.19 |
| F e | 0.9866 | 0.7112 | 0.3797 | 0.0076 | 0.0261 | 0.0475 | 0.0271 | 2.14 |
| F e | 0.5048 | 0.2921 | 0.8790 | 0.0075 | 0.0212 | 0.0215 | 0.0167 | 1.32 |
| F e | 0.9938 | 0.3083 | 0.8807 | 0.0075 | 0.0180 | 0.0222 | 0.0159 | 1.26 |
| F e | 0.5125 | 0.8631 | 0.3325 | 0.0088 | 0.0140 | 0.0204 | 0.0144 | 1.14 |
| F e | 0.7581 | 0.5410 | 0.7517 | 0.0081 | 0.0226 | 0.0270 | 0.0192 | 1.52 |
| F e | 0.7441 | 0.9080 | 0.5178 | 0.0072 | 0.0280 | 0.0645 | 0.0332 | 2.62 |
| F e | 0.2502 | 0.0568 | 0.9968 | 0.0065 | 0.0196 | 0.0259 | 0.0173 | 1.37 |
| F e | 0.7585 | 0.5375 | 0.2337 | 0.0076 | 0.0237 | 0.0287 | 0.0200 | 1.58 |
| K e | 0.7505 | 0.0479 | 0.7635 | 0.0143 | 0.0168 | 0.0215 | 0.0175 | 1.38 |
| K e | 0.7511 | 0.4330 | 0.5044 | 0.0144 | 0.0217 | 0.0237 | 0.0199 | 1.57 |
| K e | 0.2457 | 0.5553 | 0.0010 | 0.0138 | 0.0157 | 0.0182 | 0.0159 | 1.26 |
| K e | 0.2423 | 0.0515 | 0.7679 | 0.0129 | 0.0163 | 0.0263 | 0.0185 | 1.46 |
| Mn b | 0.0000 | 0.9544 | 0.5000 | 0.0076 | 0.0088 | 0.0091 | 0.0085 | 0.67 |
| Co c | 0.5000 | 0.0478 | 0.0000 | 0.0056 | 0.0066 | 0.0067 | 0.0063 | 0.50 |
| Co a | 0.0000 | 0.0543 | 0.0000 | 0.0058 | 0.0069 | 0.0072 | 0.0066 | 0.52 |
| Cu e | 0.0005 | 0.5293 | 0.7557 | 0.0065 | 0.0067 | 0.0118 | 0.0083 | 0.66 |
| Zn e | 0.4981 | 0.5482 | 0.7593 | 0.0073 | 0.0082 | 0.0084 | 0.0079 | 0.63 |
| Pt d | 0.5000 | 0.8865 | 0.5000 | 0.0059 | 0.0085 | 0.0086 | 0.0077 | 0.61 |

| T (K) | Mean U of F | Mean U of K | Mean U of Mn | Mean U of Co | Mean U of Cu | Mean U of Zn | Mean U of Pt |
| --- | --- | --- | --- | --- | --- | --- | --- |
| 0 | 0.0049 | 0.0038 | 0.0019 | 0.0016 | 0.0018 | 0.0018 | 0.0010 |
| 100 | 0.0081 | 0.0068 | 0.0034 | 0.0027 | 0.0033 | 0.0031 | 0.0027 |
| 200 | 0.0136 | 0.0123 | 0.0059 | 0.0045 | 0.0057 | 0.0055 | 0.0052 |
| 300 | 0.0197 | 0.0180 | 0.0085 | 0.0065 | 0.0083 | 0.0079 | 0.0077 |
| 400 | 0.0258 | 0.0238 | 0.0112 | 0.0085 | 0.0110 | 0.0105 | 0.0102 |
| 600 | 0.0383 | 0.0354 | 0.0166 | 0.0126 | 0.0164 | 0.0156 | 0.0152 |
| 900 | 0.0571 | 0.0530 | 0.0249 | 0.0188 | 0.0245 | 0.0233 | 0.0228 |

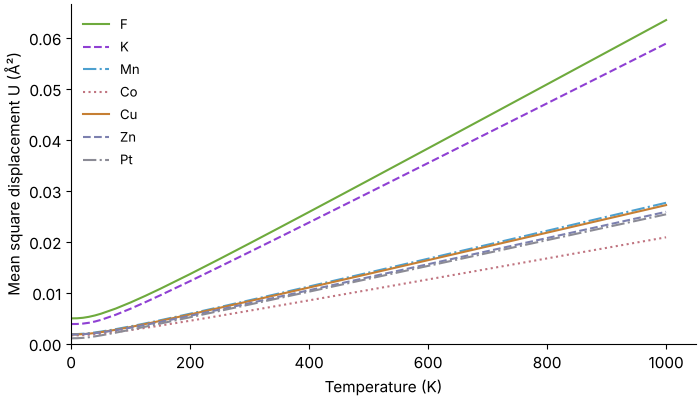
The harmonic mean square displacement along one direction in S416, averaged over directions and over each element's atoms. What remains at 0 K is zero-point motion.

#### The strongest X-ray line, worked through

For 2 1 2, d = 2.9055 Å, so 2θ = 30.75° and sin θ/λ = 0.1721 per Å. Each element's sum is over its atoms in the calculated cell of 40, and holds their phases and thermal factors.

| Element | f (electrons) | Sum, real part | Imaginary part |
| --- | --- | --- | --- |
| F | 7.19 | −7.607 | −0.050 |
| K | 14.57 | 7.153 | 1.039 |
| Mn | 19.97 | 0.941 | −0.277 |
| Co | 22.08 | 1.870 | 0.621 |
| Cu | 24.55 | 1.924 | 0.358 |
| Zn | 25.29 | 1.865 | 0.583 |
| Pt | 68.56 | 0.743 | −0.642 |

Adding f times each sum gives |F| = 255.0 electrons. The line's strength is |F|² times the number of equivalent reflections, 4, times the Lorentz and polarisation factor (1 + cos²2θ)/(sin²θ·cos θ) = 25.7. Neutrons have the same form without the factor 1 + cos²2θ.

#### Lines

From 2θ = 3.1° to 70°, 204 distinct reflections reach 1% of the strongest for X-rays or for neutrons. These are the 150 strongest. Reflections that overlap are listed apart.

| h k l | d (Å) | 2θ (°) | Equivalents | X-ray F (electrons) | X-ray strength (strongest = 100) | Neutron F (fm) | Neutron strength (strongest = 100) |
| --- | --- | --- | --- | --- | --- | --- | --- |
| 0 0 1 | 11.8399 | 7.46 | 2 | 28.2 | 11.2 | 6.6 | 3.5 |
| 1 0 0 | 8.1633 | 10.83 | 2 | 50.1 | 16.7 | 7.9 | 2.4 |
| 1 0 1 | 6.7212 | 13.16 | 2 | 46.5 | 9.7 | 10.2 | 2.7 |
| 1 0 −1 | 6.7202 | 13.16 | 2 | 47.8 | 10.2 | 10.6 | 3.0 |
| 0 0 2 | 5.9199 | 14.95 | 2 | 34.7 | 4.2 | 18.0 | 6.6 |
| 0 1 0 | 5.7821 | 15.31 | 2 | 56.8 | 10.6 | 20.4 | 8.0 |
| 0 1 1 | 5.1957 | 17.05 | 4 | 64.4 | 21.9 | 9.0 | 2.5 |
| 1 0 2 | 4.7928 | 18.50 | 2 | 36.5 | 3.0 | 9.6 | 1.2 |
| 1 0 −2 | 4.7920 | 18.50 | 2 | 46.1 | 4.7 | 13.1 | 2.3 |
| 1 1 0 | 4.7184 | 18.79 | 4 | 59.6 | 15.4 | 17.5 | 7.9 |
| 1 1 1 | 4.3833 | 20.24 | 4 | 49.4 | 9.0 | 11.2 | 2.8 |
| 1 1 −1 | 4.3830 | 20.24 | 4 | 51.3 | 9.8 | 12.4 | 3.4 |
| 0 1 2 | 4.1364 | 21.46 | 4 | 158.5 | 82.5 | 44.1 | 38.8 |
| 2 0 0 | 4.0817 | 21.76 | 2 | 181.8 | 52.8 | 51.5 | 25.8 |
| 0 0 3 | 3.9466 | 22.51 | 2 | 73.4 | 8.0 | 5.0 | 0.2 |
| 2 0 1 | 3.8590 | 23.03 | 2 | 42.3 | 2.5 | 1.3 | 0.0 |
| 2 0 −1 | 3.8586 | 23.03 | 2 | 45.0 | 2.9 | 1.1 | 0.0 |
| 1 1 2 | 3.6900 | 24.10 | 4 | 44.2 | 5.0 | 5.4 | 0.5 |
| 1 1 −2 | 3.6896 | 24.10 | 4 | 44.9 | 5.2 | 6.7 | 0.7 |
| 1 0 −3 | 3.5529 | 25.04 | 2 | 51.0 | 3.1 | 10.3 | 0.8 |
| 2 0 2 | 3.3606 | 26.50 | 2 | 29.5 | 0.9 | 18.7 | 2.3 |
| 2 0 −2 | 3.3601 | 26.51 | 2 | 30.0 | 1.0 | 17.9 | 2.1 |
| 2 1 0 | 3.3345 | 26.71 | 4 | 73.2 | 11.1 | 14.7 | 2.8 |
| 0 1 3 | 3.2597 | 27.34 | 4 | 57.3 | 6.5 | 12.6 | 2.0 |
| 2 1 1 | 3.2098 | 27.77 | 4 | 77.9 | 11.6 | 1.1 | 0.0 |
| 2 1 −1 | 3.2096 | 27.77 | 4 | 79.3 | 12.0 | 1.4 | 0.0 |
| 1 1 3 | 3.0274 | 29.48 | 4 | 44.8 | 3.4 | 7.7 | 0.6 |
| 1 1 −3 | 3.0271 | 29.48 | 4 | 46.3 | 3.6 | 12.2 | 1.6 |
| 0 0 4 | 2.9600 | 30.17 | 2 | 284.2 | 64.7 | 23.4 | 2.9 |
| 2 1 2 | 2.9055 | 30.75 | 4 | 255.0 | 100.0 | 18.0 | 3.3 |
| 2 1 −2 | 2.9052 | 30.75 | 4 | 253.6 | 98.9 | 17.2 | 3.0 |
| 0 2 0 | 2.8911 | 30.91 | 2 | 196.0 | 29.2 | 22.7 | 2.6 |
| 0 2 1 | 2.8086 | 31.84 | 4 | 147.9 | 31.2 | 23.1 | 5.0 |
| 1 0 −4 | 2.7825 | 32.14 | 2 | 53.9 | 2.0 | 15.3 | 1.1 |
| 1 2 0 | 2.7252 | 32.84 | 4 | 80.4 | 8.6 | 38.5 | 13.1 |
| 3 0 0 | 2.7211 | 32.89 | 2 | 58.6 | 2.3 | 13.3 | 0.8 |
| 1 2 1 | 2.6558 | 33.72 | 4 | 80.8 | 8.2 | 37.8 | 12.1 |
| 1 2 −1 | 2.6557 | 33.72 | 4 | 85.9 | 9.3 | 40.2 | 13.7 |
| 0 1 4 | 2.6348 | 34.00 | 4 | 56.4 | 3.9 | 24.4 | 5.0 |
| 0 2 2 | 2.5978 | 34.50 | 4 | 138.6 | 23.0 | 43.1 | 15.1 |
| 2 1 3 | 2.5473 | 35.20 | 4 | 72.6 | 6.0 | 5.7 | 0.3 |
| 2 1 −3 | 2.5469 | 35.21 | 4 | 77.5 | 6.9 | 7.4 | 0.4 |
| 1 1 4 | 2.5075 | 35.78 | 4 | 56.5 | 3.5 | 16.5 | 2.1 |
| 1 1 −4 | 2.5073 | 35.78 | 4 | 66.8 | 4.9 | 30.9 | 7.2 |
| 1 2 2 | 2.4756 | 36.26 | 4 | 59.4 | 3.8 | 9.7 | 0.7 |
| 1 2 −2 | 2.4755 | 36.26 | 4 | 59.1 | 3.8 | 19.1 | 2.7 |
| 3 1 0 | 2.4621 | 36.46 | 4 | 51.6 | 2.8 | 13.1 | 1.3 |
| 3 1 1 | 2.4106 | 37.27 | 4 | 47.6 | 2.3 | 13.1 | 1.2 |
| 2 0 4 | 2.3964 | 37.50 | 2 | 25.5 | 0.3 | 111.6 | 43.3 |
| 2 0 −4 | 2.3960 | 37.51 | 2 | 18.2 | 0.2 | 106.2 | 39.2 |
| 2 2 0 | 2.3592 | 38.11 | 4 | 90.9 | 8.0 | 93.2 | 58.7 |
| 0 2 3 | 2.3323 | 38.57 | 4 | 135.7 | 17.3 | 33.5 | 7.4 |
| 2 2 1 | 2.3138 | 38.89 | 4 | 31.4 | 0.9 | 29.0 | 5.5 |
| 2 2 −1 | 2.3137 | 38.89 | 4 | 24.3 | 0.5 | 34.6 | 7.8 |
| 1 0 −5 | 2.2741 | 39.60 | 2 | 74.2 | 2.4 | 39.4 | 4.9 |
| 1 2 3 | 2.2426 | 40.18 | 4 | 19.0 | 0.3 | 23.2 | 3.3 |
| 2 1 4 | 2.2138 | 40.72 | 4 | 70.5 | 4.1 | 18.5 | 2.0 |
| 2 1 −4 | 2.2135 | 40.73 | 4 | 73.5 | 4.5 | 18.5 | 2.0 |
| 2 2 −2 | 2.1915 | 41.16 | 4 | 41.2 | 1.4 | 20.6 | 2.5 |
| 0 1 5 | 2.1913 | 41.16 | 4 | 69.2 | 3.9 | 19.6 | 2.3 |
| 1 1 5 | 2.1165 | 42.69 | 4 | 56.5 | 2.4 | 20.0 | 2.2 |
| 1 1 −5 | 2.1163 | 42.69 | 4 | 63.8 | 3.0 | 28.8 | 4.6 |
| 0 2 4 | 2.0682 | 43.73 | 4 | 288.4 | 59.0 | 137.5 | 100.0 |
| 2 0 −5 | 2.0481 | 44.19 | 2 | 71.4 | 1.8 | 29.0 | 2.2 |
| 4 0 0 | 2.0408 | 44.35 | 2 | 421.5 | 61.0 | 185.9 | 89.2 |
| 2 2 3 | 2.0251 | 44.71 | 4 | 53.4 | 1.9 | 8.8 | 0.4 |
| 2 2 −3 | 2.0249 | 44.72 | 4 | 52.8 | 1.9 | 13.0 | 0.9 |
| 3 2 0 | 1.9815 | 45.75 | 4 | 62.6 | 2.5 | 33.4 | 5.4 |
| 3 2 1 | 1.9543 | 46.43 | 4 | 73.8 | 3.4 | 36.8 | 6.5 |
| 3 2 −1 | 1.9543 | 46.43 | 4 | 72.1 | 3.2 | 35.0 | 5.8 |
| 2 1 5 | 1.9308 | 47.03 | 4 | 88.7 | 4.7 | 16.1 | 1.2 |
| 2 1 −5 | 1.9306 | 47.03 | 4 | 93.0 | 5.2 | 18.6 | 1.6 |
| 0 3 0 | 1.9274 | 47.11 | 2 | 93.3 | 2.6 | 40.4 | 3.8 |
| 1 0 −6 | 1.9180 | 47.36 | 2 | 81.5 | 2.0 | 51.4 | 6.1 |
| 0 3 1 | 1.9023 | 47.77 | 4 | 80.5 | 3.8 | 18.4 | 1.5 |
| 3 1 4 | 1.8930 | 48.02 | 4 | 54.4 | 1.7 | 23.4 | 2.5 |
| 3 2 2 | 1.8791 | 48.40 | 4 | 60.6 | 2.1 | 12.9 | 0.7 |
| 1 3 0 | 1.8758 | 48.49 | 4 | 58.7 | 1.9 | 15.6 | 1.1 |
| 0 1 6 | 1.8675 | 48.72 | 4 | 137.8 | 10.5 | 48.8 | 10.5 |
| 2 2 4 | 1.8450 | 49.36 | 4 | 83.9 | 3.8 | 37.5 | 6.1 |
| 2 2 −4 | 1.8448 | 49.36 | 4 | 85.4 | 3.9 | 36.5 | 5.7 |
| 0 3 2 | 1.8327 | 49.71 | 4 | 39.2 | 0.8 | 32.5 | 4.5 |
| 0 2 5 | 1.8319 | 49.73 | 4 | 191.7 | 19.5 | 80.5 | 27.5 |
| 4 1 2 | 1.8303 | 49.78 | 4 | 129.9 | 8.9 | 45.2 | 8.7 |
| 4 1 −2 | 1.8301 | 49.78 | 4 | 127.9 | 8.7 | 42.1 | 7.5 |
| 3 0 5 | 1.7865 | 51.09 | 2 | 57.1 | 0.8 | 30.8 | 1.9 |
| 2 3 0 | 1.7428 | 52.46 | 4 | 121.8 | 7.0 | 25.3 | 2.5 |
| 0 3 3 | 1.7319 | 52.82 | 4 | 77.7 | 2.8 | 19.7 | 1.5 |
| 2 3 1 | 1.7243 | 53.07 | 4 | 112.8 | 5.8 | 7.6 | 0.2 |
| 2 3 −1 | 1.7242 | 53.07 | 4 | 105.3 | 5.1 | 2.9 | 0.0 |
| 3 1 5 | 1.7068 | 53.65 | 4 | 51.8 | 1.2 | 23.6 | 2.1 |
| 2 1 6 | 1.6983 | 53.94 | 4 | 205.4 | 18.6 | 27.7 | 2.9 |
| 2 1 −6 | 1.6981 | 53.95 | 4 | 204.4 | 18.4 | 28.1 | 2.9 |
| 0 0 7 | 1.6914 | 54.18 | 2 | 93.0 | 1.9 | 24.7 | 1.1 |
| 4 0 4 | 1.6803 | 54.57 | 2 | 226.7 | 11.0 | 26.9 | 1.3 |
| 4 0 −4 | 1.6800 | 54.58 | 2 | 226.8 | 11.0 | 29.2 | 1.6 |
| 2 3 2 | 1.6719 | 54.87 | 4 | 89.2 | 3.4 | 18.4 | 1.2 |
| 2 3 −2 | 1.6719 | 54.87 | 4 | 90.6 | 3.5 | 21.0 | 1.6 |
| 2 2 5 | 1.6714 | 54.89 | 4 | 65.0 | 1.8 | 13.8 | 0.7 |
| 2 2 −5 | 1.6712 | 54.89 | 4 | 70.0 | 2.1 | 18.0 | 1.2 |
| 4 2 0 | 1.6673 | 55.03 | 4 | 154.1 | 10.0 | 24.2 | 2.1 |
| 4 2 1 | 1.6510 | 55.62 | 4 | 118.1 | 5.7 | 27.1 | 2.6 |
| 4 2 −1 | 1.6509 | 55.63 | 4 | 114.7 | 5.4 | 19.3 | 1.3 |
| 0 2 6 | 1.6298 | 56.41 | 4 | 111.9 | 5.0 | 43.3 | 6.5 |
| 0 3 4 | 1.6152 | 56.97 | 4 | 83.5 | 2.7 | 37.8 | 4.9 |
| 4 1 4 | 1.6136 | 57.03 | 4 | 46.0 | 0.8 | 24.1 | 2.0 |
| 4 1 −4 | 1.6133 | 57.04 | 4 | 48.2 | 0.9 | 23.4 | 1.9 |
| 4 2 2 | 1.6049 | 57.37 | 4 | 113.2 | 4.9 | 43.7 | 6.4 |
| 4 2 −2 | 1.6048 | 57.37 | 4 | 104.5 | 4.2 | 39.1 | 5.2 |
| 1 2 −6 | 1.5983 | 57.63 | 4 | 66.5 | 1.7 | 27.5 | 2.5 |
| 3 0 6 | 1.5976 | 57.65 | 2 | 56.4 | 0.6 | 33.2 | 1.8 |
| 2 3 3 | 1.5943 | 57.78 | 4 | 124.0 | 5.8 | 8.3 | 0.2 |
| 2 3 −3 | 1.5943 | 57.79 | 4 | 127.9 | 6.2 | 9.4 | 0.3 |
| 4 2 3 | 1.5359 | 60.20 | 4 | 112.1 | 4.3 | 35.9 | 4.0 |
| 4 2 −3 | 1.5358 | 60.21 | 4 | 102.5 | 3.6 | 28.9 | 2.6 |
| 2 3 4 | 1.5019 | 61.71 | 4 | 104.5 | 3.6 | 21.5 | 1.4 |
| 2 3 −4 | 1.5018 | 61.72 | 4 | 106.3 | 3.7 | 24.7 | 1.8 |
| 0 0 8 | 1.4800 | 62.73 | 2 | 292.2 | 13.4 | 144.4 | 30.7 |
| 0 2 7 | 1.4599 | 63.69 | 4 | 84.1 | 2.1 | 16.5 | 0.8 |
| 4 2 4 | 1.4528 | 64.04 | 4 | 217.4 | 14.2 | 128.9 | 47.5 |
| 4 2 −4 | 1.4526 | 64.05 | 4 | 211.7 | 13.4 | 123.3 | 43.4 |
| 0 4 0 | 1.4455 | 64.40 | 2 | 129.6 | 2.5 | 86.9 | 10.7 |
| 1 2 7 | 1.4372 | 64.82 | 4 | 47.1 | 0.6 | 25.6 | 1.8 |
| 1 2 −7 | 1.4371 | 64.83 | 4 | 61.2 | 1.1 | 38.6 | 4.2 |
| 0 4 1 | 1.4349 | 64.94 | 4 | 148.7 | 6.4 | 71.2 | 14.2 |
| 0 1 8 | 1.4338 | 64.99 | 4 | 27.7 | 0.2 | 26.3 | 1.9 |
| 1 4 0 | 1.4234 | 65.53 | 4 | 77.9 | 1.7 | 31.2 | 2.7 |
| 5 2 0 | 1.4216 | 65.62 | 4 | 60.2 | 1.0 | 36.3 | 3.6 |
| 1 4 1 | 1.4132 | 66.06 | 4 | 75.8 | 1.6 | 33.3 | 3.0 |
| 1 4 −1 | 1.4132 | 66.06 | 4 | 73.9 | 1.5 | 33.9 | 3.1 |
| 5 2 1 | 1.4115 | 66.15 | 4 | 55.1 | 0.8 | 33.0 | 3.0 |
| 5 2 −1 | 1.4115 | 66.15 | 4 | 59.7 | 1.0 | 35.6 | 3.5 |
| 0 4 2 | 1.4043 | 66.53 | 4 | 122.6 | 4.1 | 48.3 | 6.3 |
| 2 3 5 | 1.4037 | 66.56 | 4 | 80.7 | 1.8 | 9.7 | 0.3 |
| 2 3 −5 | 1.4036 | 66.57 | 4 | 80.2 | 1.8 | 11.3 | 0.3 |
| 4 3 0 | 1.4013 | 66.70 | 4 | 79.0 | 1.7 | 39.2 | 4.2 |
| 3 2 6 | 1.3983 | 66.85 | 4 | 59.7 | 1.0 | 27.4 | 2.0 |
| 2 0 8 | 1.3914 | 67.23 | 2 | 121.7 | 2.0 | 41.5 | 2.3 |
| 2 0 −8 | 1.3913 | 67.24 | 2 | 122.6 | 2.0 | 41.0 | 2.2 |
| 5 1 −4 | 1.3877 | 67.43 | 4 | 53.6 | 0.8 | 34.6 | 3.2 |
| 5 2 −2 | 1.3823 | 67.73 | 4 | 47.2 | 0.6 | 29.6 | 2.3 |
| 4 1 6 | 1.3779 | 67.98 | 4 | 115.6 | 3.5 | 49.3 | 6.4 |
| 4 1 −6 | 1.3776 | 67.99 | 4 | 114.0 | 3.4 | 45.4 | 5.4 |
| 4 3 2 | 1.3636 | 68.79 | 4 | 29.1 | 0.2 | 29.0 | 2.2 |
| 4 3 −2 | 1.3635 | 68.79 | 4 | 31.7 | 0.3 | 33.8 | 3.0 |
| 4 2 5 | 1.3633 | 68.81 | 4 | 144.7 | 5.4 | 70.5 | 12.8 |
| 4 2 −5 | 1.3632 | 68.82 | 4 | 156.6 | 6.3 | 79.4 | 16.3 |
| 6 0 0 | 1.3606 | 68.97 | 2 | 115.3 | 1.7 | 37.7 | 1.8 |
| 1 3 −6 | 1.3595 | 69.03 | 4 | 53.3 | 0.7 | 26.4 | 1.8 |
| 5 0 −5 | 1.3440 | 69.94 | 2 | 58.2 | 0.4 | 40.5 | 2.1 |

### Limits

As a test, six supercells were drawn from the harmonic phonons' own distribution of displacements, with zero-point motion. This is the rms force that the harmonic constants miss in them, as a share of the whole, at the first of 100, 300 and 600 K where it passes 40%. A large share need not shift an element's mean frequency much.

| T (K) | All atoms of S416 | F | K | Mn | Co | Cu | Zn | Pt |
| --- | --- | --- | --- | --- | --- | --- | --- | --- |
| 300 | 34% | 34% | 46% | 33% | 26% | 33% | 35% | 25% |
| 600 | 53% | 54% | 69% | 39% | 33% | 41% | 51% | 35% |

Texture, absorption, anomalous scattering and diffuse scattering are left out. The neutron pattern is the nuclei's alone, with no magnetic lines. In S416 53% of the rms force at 600 K isn't harmonic, so its values at that temperature and above are rough. For K in S416 46% of the rms force isn't harmonic at 300 K, so that element's motion is rough from there. No separate long-range electric term is added to the phonons, so the splitting of longitudinal from transverse optical modes is missing at Γ and rough near it. Fluorescence from Co and Mn would raise the background at this wavelength (copper Kα₁).

## Local structure and the atoms' vibrations of polymorph S416

The phonons here are calculated in the learned interatomic potential that was used for the structure search.

Total scattering and X-ray absorption fine structure see distances between atoms, blurred by vibration. Neighbours tend to move together, so the blur is less than their separate motions would give. For two atoms joined by the unit vector d, the mean square relative displacement is σ² = d·U₁·d + d·U₂·d − 2⟨(d·u₁)(d·u₂)⟩, where U is an atom's own mean square displacement and the last term is summed over all the phonons with their phases.

### Polymorph S416

The phonons are the learned potential's, from a supercell of 400 atoms and a mesh of 10×8×6 wave vectors. Distances are those of its static structure, with no thermal expansion.

#### Near contacts

Each row is a set of contacts that symmetry makes equal, in the first shell of its two elements. Two elements are listed if their shortest distance is within 1.25 times the larger of their nearest-neighbour distances. A shell ends at the widest gap in their distances that begins within 1.35 times the shortest. σ² is in Å². The last column is the share of the two atoms' separate motion at 300 K that their moving together removes.

| Pair | Length (Å) | In the primitive cell | σ² at 20 K | σ² at 100 K | σ² at 200 K | σ² at 300 K | σ² at 450 K | σ² at 600 K | Correlation |
| --- | --- | --- | --- | --- | --- | --- | --- | --- | --- |
| K–F | 2.533 | 2 | 0.0050 | 0.0056 | 0.0078 | 0.0105 | 0.0149 | 0.0195 | 61% |
| K–F | 2.628 | 2 | 0.0071 | 0.0088 | 0.0136 | 0.0191 | 0.0278 | 0.0367 | 57% |
| K–F | 2.655 | 2 | 0.0065 | 0.0080 | 0.0122 | 0.0170 | 0.0247 | 0.0325 | 51% |
| K–F | 2.658 | 2 | 0.0076 | 0.0097 | 0.0153 | 0.0217 | 0.0316 | 0.0418 | 50% |
| K–F | 2.674 | 2 | 0.0071 | 0.0088 | 0.0135 | 0.0191 | 0.0277 | 0.0366 | 48% |
| K–F | 2.701 | 2 | 0.0075 | 0.0094 | 0.0147 | 0.0208 | 0.0304 | 0.0401 | 41% |
| K–F | 2.711 | 2 | 0.0077 | 0.0102 | 0.0164 | 0.0234 | 0.0342 | 0.0452 | 44% |
| K–F | 2.729 | 2 | 0.0097 | 0.0158 | 0.0274 | 0.0399 | 0.0590 | 0.0782 | 52% |
| K–F | 2.738 | 2 | 0.0077 | 0.0098 | 0.0154 | 0.0219 | 0.0320 | 0.0422 | 34% |
| K–F | 2.745 | 2 | 0.0086 | 0.0117 | 0.0192 | 0.0275 | 0.0403 | 0.0534 | 38% |
| K–F | 2.753 | 2 | 0.0077 | 0.0097 | 0.0154 | 0.0218 | 0.0318 | 0.0420 | 33% |
| K–F | 2.761 | 2 | 0.0087 | 0.0118 | 0.0194 | 0.0279 | 0.0410 | 0.0542 | 37% |
| K–F | 2.774 | 2 | 0.0086 | 0.0116 | 0.0191 | 0.0273 | 0.0401 | 0.0531 | 32% |
| K–F | 2.774 | 2 | 0.0090 | 0.0125 | 0.0207 | 0.0298 | 0.0438 | 0.0580 | 39% |
| K–F | 2.776 | 2 | 0.0081 | 0.0111 | 0.0180 | 0.0258 | 0.0378 | 0.0500 | 32% |
| K–F | 2.783 | 2 | 0.0086 | 0.0116 | 0.0191 | 0.0273 | 0.0401 | 0.0531 | 30% |
| K–F | 2.802 | 2 | 0.0088 | 0.0123 | 0.0205 | 0.0294 | 0.0433 | 0.0573 | 27% |
| K–F | 2.828 | 2 | 0.0099 | 0.0154 | 0.0266 | 0.0387 | 0.0572 | 0.0758 | 22% |
| K–F | 2.834 | 2 | 0.0091 | 0.0127 | 0.0212 | 0.0305 | 0.0449 | 0.0595 | 21% |
| K–F | 2.841 | 2 | 0.0093 | 0.0134 | 0.0225 | 0.0325 | 0.0479 | 0.0635 | 19% |
| K–F | 2.844 | 2 | 0.0089 | 0.0128 | 0.0214 | 0.0308 | 0.0453 | 0.0600 | 17% |
| K–F | 2.848 | 2 | 0.0088 | 0.0123 | 0.0205 | 0.0295 | 0.0433 | 0.0574 | 14% |
| K–F | 2.860 | 2 | 0.0082 | 0.0114 | 0.0187 | 0.0268 | 0.0394 | 0.0521 | 13% |
| K–F | 2.862 | 2 | 0.0088 | 0.0124 | 0.0205 | 0.0295 | 0.0433 | 0.0574 | 13% |
| K–F | 2.872 | 2 | 0.0096 | 0.0141 | 0.0238 | 0.0345 | 0.0509 | 0.0674 | 19% |
| K–F | 2.891 | 2 | 0.0101 | 0.0155 | 0.0268 | 0.0389 | 0.0575 | 0.0762 | 14% |
| K–F | 2.898 | 2 | 0.0091 | 0.0133 | 0.0224 | 0.0323 | 0.0476 | 0.0630 | 11% |
| K–F | 2.898 | 4 | 0.0099 | 0.0149 | 0.0256 | 0.0371 | 0.0547 | 0.0726 | 12% |
| K–F | 2.905 | 2 | 0.0099 | 0.0157 | 0.0272 | 0.0395 | 0.0584 | 0.0774 | 12% |
| K–F | 2.929 | 2 | 0.0103 | 0.0158 | 0.0273 | 0.0397 | 0.0587 | 0.0779 | 8% |
| K–F | 2.944 | 2 | 0.0094 | 0.0139 | 0.0236 | 0.0342 | 0.0504 | 0.0668 | 7% |
| K–F | 2.949 | 2 | 0.0102 | 0.0160 | 0.0276 | 0.0402 | 0.0594 | 0.0788 | 3% |
| K–F | 2.958 | 2 | 0.0101 | 0.0159 | 0.0276 | 0.0401 | 0.0593 | 0.0786 | 3% |
| K–F | 2.960 | 2 | 0.0112 | 0.0191 | 0.0339 | 0.0496 | 0.0735 | 0.0976 | 0% |
| K–F | 2.971 | 2 | 0.0091 | 0.0137 | 0.0231 | 0.0334 | 0.0493 | 0.0653 | 1% |
| K–F | 2.979 | 2 | 0.0100 | 0.0152 | 0.0260 | 0.0378 | 0.0558 | 0.0740 | 3% |
| K–F | 3.006 | 2 | 0.0137 | 0.0283 | 0.0523 | 0.0771 | 0.1148 | 0.1527 | −13% |
| K–F | 3.021 | 2 | 0.0109 | 0.0181 | 0.0319 | 0.0465 | 0.0689 | 0.0915 | 4% |
| K–F | 3.043 | 2 | 0.0115 | 0.0203 | 0.0362 | 0.0531 | 0.0787 | 0.1046 | −13% |
| K–F | 3.045 | 2 | 0.0114 | 0.0198 | 0.0353 | 0.0516 | 0.0766 | 0.1017 | −11% |
| K–F | 3.084 | 2 | 0.0145 | 0.0331 | 0.0619 | 0.0915 | 0.1364 | 0.1814 | −8% |
| K–F | 3.170 | 2 | 0.0148 | 0.0312 | 0.0580 | 0.0856 | 0.1276 | 0.1697 | −20% |
| Mn–F | 2.063 | 2 | 0.0034 | 0.0035 | 0.0042 | 0.0053 | 0.0072 | 0.0092 | 73% |
| Mn–F | 2.067 | 2 | 0.0030 | 0.0032 | 0.0039 | 0.0049 | 0.0066 | 0.0085 | 70% |
| Mn–F | 2.105 | 2 | 0.0031 | 0.0034 | 0.0043 | 0.0056 | 0.0076 | 0.0098 | 69% |
| Co–F | 1.992 | 2 | 0.0030 | 0.0031 | 0.0036 | 0.0045 | 0.0060 | 0.0077 | 71% |
| Co–F | 1.997 | 2 | 0.0029 | 0.0030 | 0.0035 | 0.0043 | 0.0058 | 0.0074 | 64% |
| Co–F | 2.011 | 2 | 0.0029 | 0.0031 | 0.0037 | 0.0045 | 0.0061 | 0.0078 | 63% |
| Co–F | 2.032 | 2 | 0.0032 | 0.0033 | 0.0041 | 0.0051 | 0.0069 | 0.0089 | 64% |
| Co–F | 2.056 | 2 | 0.0033 | 0.0036 | 0.0045 | 0.0057 | 0.0079 | 0.0102 | 60% |
| Co–F | 2.067 | 2 | 0.0034 | 0.0037 | 0.0046 | 0.0060 | 0.0083 | 0.0107 | 59% |
| Cu–F | 1.890 | 2 | 0.0025 | 0.0026 | 0.0029 | 0.0035 | 0.0045 | 0.0057 | 76% |
| Cu–F | 1.924 | 2 | 0.0028 | 0.0029 | 0.0033 | 0.0041 | 0.0054 | 0.0068 | 72% |
| Cu–F | 1.931 | 2 | 0.0028 | 0.0030 | 0.0035 | 0.0043 | 0.0057 | 0.0073 | 70% |
| Cu–F | 1.931 | 2 | 0.0029 | 0.0030 | 0.0035 | 0.0043 | 0.0058 | 0.0074 | 71% |
| Cu–F | 2.197 | 2 | 0.0044 | 0.0054 | 0.0080 | 0.0109 | 0.0157 | 0.0205 | 45% |
| Cu–F | 2.486 | 2 | 0.0063 | 0.0097 | 0.0162 | 0.0232 | 0.0341 | 0.0451 | 0% |
| Zn–F | 1.901 | 2 | 0.0025 | 0.0026 | 0.0028 | 0.0033 | 0.0043 | 0.0054 | 80% |
| Zn–F | 2.007 | 2 | 0.0033 | 0.0035 | 0.0045 | 0.0058 | 0.0080 | 0.0103 | 62% |
| Zn–F | 2.027 | 2 | 0.0033 | 0.0036 | 0.0045 | 0.0059 | 0.0081 | 0.0104 | 62% |
| Zn–F | 2.070 | 2 | 0.0036 | 0.0041 | 0.0055 | 0.0073 | 0.0102 | 0.0133 | 55% |
| Zn–F | 2.109 | 2 | 0.0040 | 0.0047 | 0.0066 | 0.0089 | 0.0126 | 0.0165 | 47% |
| Zn–F | 2.119 | 2 | 0.0042 | 0.0047 | 0.0065 | 0.0087 | 0.0123 | 0.0161 | 54% |
| Pt–F | 1.970 | 2 | 0.0018 | 0.0018 | 0.0019 | 0.0022 | 0.0027 | 0.0033 | 84% |
| Pt–F | 1.975 | 2 | 0.0018 | 0.0019 | 0.0020 | 0.0022 | 0.0028 | 0.0035 | 87% |

Where a shell is narrow, a measurement sees its thermal σ² and the static variance of its lengths added together. By kind, and split at any gap of over 0.2 Å, these are:

| Pair | Contacts in the primitive cell | Mean length (Å) | Static variance (Å²) | Thermal σ² at 20 K (Å²) | At 300 K | Range of lengths (Å) | Range of σ² at 300 K |
| --- | --- | --- | --- | --- | --- | --- | --- |
| K–F | 86 | 2.850 | 0.0176 | 0.0094 | 0.0355 | 2.533 to 3.170 | 0.0105 to 0.0915 |
| Mn–F | 6 | 2.078 | 0.0004 | 0.0032 | 0.0052 | 2.063 to 2.105 | 0.0049 to 0.0056 |
| Co–F | 12 | 2.026 | 0.0008 | 0.0031 | 0.0050 | 1.992 to 2.067 | 0.0043 to 0.0060 |
| Cu–F from 1.89 Å | 8 | 1.919 | 0.0003 | 0.0027 | 0.0040 | 1.890 to 1.931 | 0.0035 to 0.0043 |
| Cu–F from 2.20 Å | 2 | 2.197 | 0.0000 | 0.0044 | 0.0109 | 2.197 to 2.197 | 0.0109 to 0.0109 |
| Cu–F from 2.49 Å | 2 | 2.486 | 0.0000 | 0.0063 | 0.0232 | 2.486 to 2.486 | 0.0232 to 0.0232 |
| Zn–F | 12 | 2.039 | 0.0054 | 0.0035 | 0.0066 | 1.901 to 2.119 | 0.0033 to 0.0089 |
| Pt–F | 4 | 1.973 | 0.0000 | 0.0018 | 0.0022 | 1.970 to 1.975 | 0.0022 to 0.0022 |

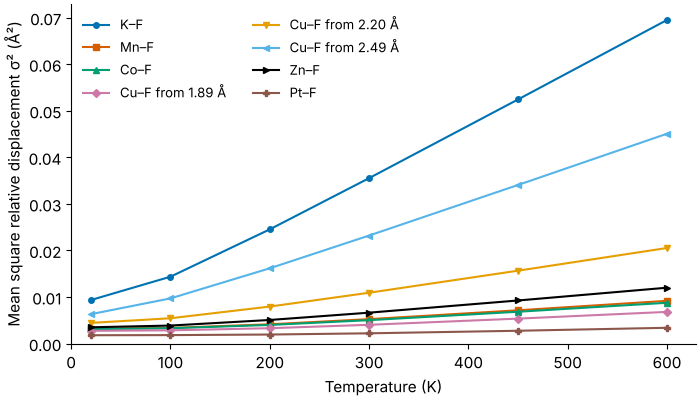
The mean σ² of each kind of near contact in S416. A stiff bond has a small value that rises slowly.

#### Pair distribution

Every pair within 13.5 Å adds a Gaussian of variance σ² at its distance. With ρᵢⱼ(r) the pairs of two elements per Å and per atom, each counted from both of its atoms, ρ the atoms per Å³ and w an element's weight, G(r) = Σ wᵢ·wⱼ·ρᵢⱼ(r)/(⟨w⟩²·r) − 4πr·ρ. Here ρ = 1/13.779. For X-rays w is taken as the atomic number, and for neutrons it is the natural element's scattering length in pymatgen's table. That length is negative for Mn, whose pairs with the other elements give negative peaks. At 300 K, in 1/Å²:

| r (Å) | X-rays | neutrons |
| --- | --- | --- |
| 1.20 | −1.09 | −1.09 |
| 1.30 | −1.19 | −1.19 |
| 1.40 | −1.28 | −1.28 |
| 1.50 | −1.37 | −1.37 |
| 1.60 | −1.46 | −1.46 |
| 1.70 | −1.54 | −1.54 |
| 1.80 | −1.26 | −1.07 |
| 1.90 | 1.31 | 1.88 |
| 2.00 | 3.57 | 2.35 |
| 2.10 | 0.69 | −0.62 |
| 2.20 | −1.16 | −1.32 |
| 2.30 | −1.81 | −1.69 |
| 2.40 | −1.82 | −1.65 |
| 2.50 | −1.44 | −0.96 |
| 2.60 | −0.78 | 0.49 |
| 2.70 | −0.04 | 2.49 |
| 2.80 | 0.38 | 4.04 |
| 2.90 | 0.16 | 3.85 |
| 3.00 | −0.53 | 2.04 |
| 3.10 | −1.09 | 0.14 |
| 3.20 | −1.10 | −0.96 |
| 3.30 | −0.32 | −1.34 |
| 3.40 | 0.96 | −1.24 |
| 3.50 | 1.87 | −1.08 |
| 3.60 | 1.90 | −1.14 |
| 3.70 | 1.16 | −1.32 |
| 3.80 | 0.44 | −1.30 |
| 3.90 | 1.01 | −0.97 |
| 4.00 | 2.06 | −0.63 |
| 4.10 | 0.67 | −0.63 |
| 4.20 | −0.97 | −0.84 |
| 4.30 | −1.10 | −0.71 |
| 4.40 | −0.41 | 0.00 |
| 4.50 | 0.35 | 0.78 |
| 4.60 | 0.47 | 1.14 |
| 4.70 | 0.02 | 1.19 |
| 4.80 | −0.21 | 1.38 |
| 4.90 | −0.12 | 1.59 |
| 5.00 | −0.46 | 1.33 |
| 5.10 | −1.38 | 0.51 |
| 5.20 | −2.19 | −0.43 |
| 5.30 | −2.21 | −0.99 |
| 5.40 | −1.56 | −1.12 |
| 5.50 | −1.22 | −1.16 |
| 5.60 | −0.45 | −0.83 |
| 5.70 | 0.77 | −0.24 |
| 5.80 | 0.93 | 0.06 |
| 5.90 | 0.72 | 0.41 |
| 6.00 | 1.18 | 1.10 |
| 6.10 | 1.51 | 1.57 |
| 6.20 | 1.28 | 1.51 |
| 6.30 | 0.82 | 1.15 |
| 6.40 | 0.39 | 0.57 |
| 6.50 | 0.66 | −0.05 |
| 6.60 | 1.55 | −0.66 |
| 6.70 | 1.85 | −1.25 |
| 6.80 | 0.97 | −1.60 |
| 6.90 | −0.04 | −1.53 |
| 7.00 | −0.38 | −1.23 |
| 7.10 | −0.09 | −0.80 |
| 7.20 | 0.49 | −0.17 |
| 7.30 | 0.47 | 0.39 |
| 7.40 | −0.34 | 0.63 |
| 7.50 | −1.12 | 0.77 |
| 7.60 | −1.34 | 0.90 |
| 7.70 | −1.51 | 0.68 |
| 7.80 | −2.00 | 0.05 |
| 7.90 | −2.11 | −0.50 |
| 8.00 | −1.77 | −0.71 |

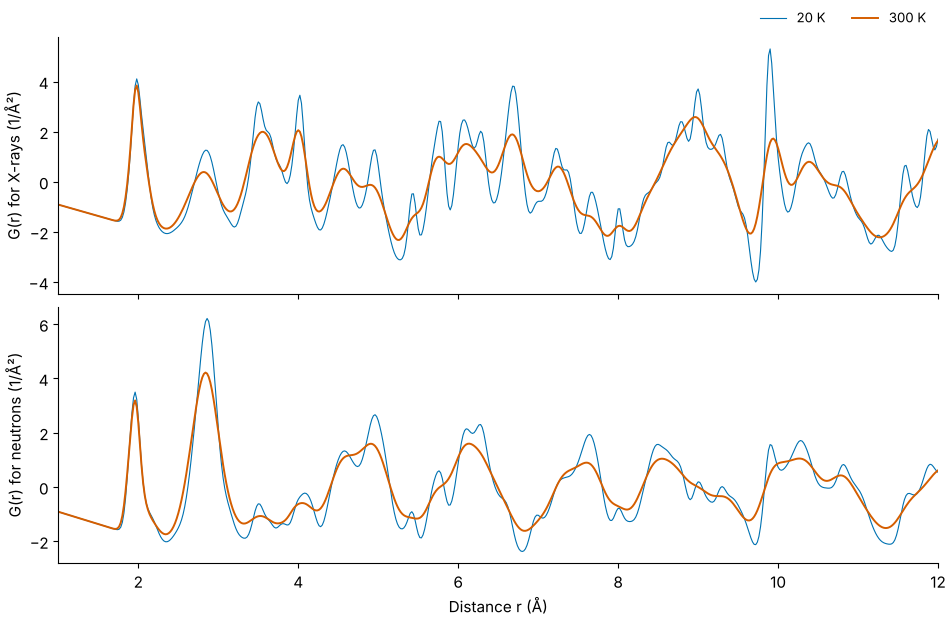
The reduced pair distribution function of S416 at 20 and 300 K, weighted for X-rays and for neutrons. The peaks' widths come from harmonic vibration alone, with no instrument's blur.

#### Kinetic energies and isotopes

An atom's kinetic energy K is half of its share of every mode's energy, and its mean force constant is its mass times its mean square angular frequency. K exceeds the classical 3kT/2 by an amount that, when hot, goes as the force constant over the mass, so among one element's sites the stiffest draws the heavy isotopes most. Modes too soft to count elsewhere are given their classical energy here. For a nominal isotope one unit heavier than the element's mean mass m, whether or not it has one, ln β = (K/kT − 3/2)/(m + 1), to first order in the mass. For the first site below at 300 K that is (44.009/25.852 − 1.5)/(19.00 + 1) = 10.12×10⁻³. Between two phases at equilibrium the difference of their 1000 ln β is the vibrational part of the fractionation, per thousand. In the heaviest elements the nucleus's size matters more.

| Element | Atoms | Nearest neighbour (Å) | K at 20 K (meV) | K at 300 K | K at 600 K | Force constant (N/m) | 1000 ln β at 300 K | At 600 K |
| --- | --- | --- | --- | --- | --- | --- | --- | --- |
| F | 2 | 1.992 | 22.593 | 44.009 | 80.271 | 83 | 10.12 | 2.63 |
| F | 2 | 1.901 | 23.098 | 44.499 | 80.548 | 92 | 11.07 | 2.89 |
| F | 2 | 2.063 | 21.068 | 43.133 | 79.795 | 68 | 8.42 | 2.17 |
| F | 2 | 2.007 | 23.903 | 44.505 | 80.536 | 91 | 11.08 | 2.88 |
| F | 2 | 1.890 | 24.572 | 45.633 | 81.186 | 112 | 13.26 | 3.51 |
| F | 2 | 2.027 | 23.463 | 44.455 | 80.515 | 90 | 10.98 | 2.86 |
| F | 2 | 1.931 | 24.625 | 44.980 | 80.798 | 99 | 12.00 | 3.14 |
| F | 2 | 1.975 | 30.696 | 48.047 | 82.477 | 152 | 17.93 | 4.76 |
| F | 2 | 1.931 | 22.906 | 44.308 | 80.439 | 88 | 10.70 | 2.79 |
| F | 2 | 1.970 | 27.209 | 47.330 | 82.152 | 142 | 16.54 | 4.44 |
| F | 2 | 1.997 | 24.541 | 45.123 | 80.885 | 102 | 12.27 | 3.22 |
| F | 2 | 1.924 | 24.319 | 44.945 | 80.782 | 99 | 11.93 | 3.12 |
| K | 2 | 2.655 | 11.797 | 40.094 | 78.220 | 41 | 1.27 | 0.32 |
| K | 2 | 2.628 | 11.900 | 40.135 | 78.241 | 43 | 1.31 | 0.33 |
| K | 2 | 2.711 | 12.022 | 40.129 | 78.238 | 42 | 1.30 | 0.33 |
| K | 2 | 2.533 | 12.471 | 40.306 | 78.328 | 48 | 1.47 | 0.37 |
| Mn | 1 | 2.063 | 21.301 | 43.307 | 79.890 | 205 | 3.13 | 0.81 |
| Co | 1 | 1.997 | 21.806 | 43.431 | 79.954 | 226 | 3.00 | 0.77 |
| Co | 1 | 1.992 | 21.901 | 43.524 | 80.004 | 231 | 3.06 | 0.79 |
| Cu | 2 | 1.890 | 20.283 | 43.296 | 79.905 | 240 | 2.71 | 0.70 |
| Zn | 2 | 1.901 | 17.999 | 42.209 | 79.324 | 185 | 2.00 | 0.52 |
| Pt | 1 | 1.970 | 13.591 | 41.609 | 79.051 | 472 | 0.56 | 0.15 |

### Limits

As a test, six supercells were drawn from the harmonic phonons' own distribution of displacements, with zero-point motion. This is the rms force that the harmonic constants miss in them, as a share of the whole, at the first of 100, 300 and 600 K where it passes 40%. A large share need not shift an element's mean frequency much.

| T (K) | All atoms of S416 | F | K | Mn | Co | Cu | Zn | Pt |
| --- | --- | --- | --- | --- | --- | --- | --- | --- |
| 300 | 34% | 34% | 46% | 33% | 26% | 33% | 35% | 25% |
| 600 | 53% | 54% | 69% | 39% | 33% | 41% | 51% | 35% |

The motion is harmonic, so the peaks are symmetric. These values have no error bar of their own. The potential has no spins, so magnetic order, its heat capacity and its coupling to the lattice are left out. In S416 53% of the rms force at 600 K isn't harmonic, so its values at that temperature and above are rough. For K in S416 46% of the rms force isn't harmonic at 300 K, so that element's motion is rough from there. No separate long-range electric term is added to the phonons, so the splitting of longitudinal from transverse optical modes is missing at Γ and rough near it. The K–F shell has no clear end, as the next distance after 3.170 Å is 3.388 Å.

## Carrier masses of K8MnZn2Co2Cu2PtF24 (S416)

The bands are VASP's, in r²SCAN, with a Hubbard U where the polymorph has one.

The values are those of state S416, which stands for the polymorph.

### The bands

The cell, in Å, is the one relaxed in r²SCAN+rVV10, with 40 atoms. Tensors below are in its Cartesian frame, directions in square brackets are the nearest short multiples of its vectors, within 8°, and k-points are fractions of its reciprocal vectors.

```
    0.0000    -5.7238     0.0000
   -8.0842     0.0000    -0.0044
    0.0473     0.0000   -11.7869
```

The density was found in r²SCAN+U without spin–orbit coupling, in VASP, with plane waves to 500 eV on a 5×3×3 mesh. rVV10, which serves the forces, is left out. U − J is 2.1 eV on Mn d, as fixed by matching HSE06's moment in this compound; 2.8 eV on Co d, as fixed by matching HSE06's moment in this compound; 3.3 eV on Cu d, as fixed by matching HSE06's moment in this compound. The moments were started opposed, as in the lowest of the calculated orders that fit this cell, and the cell ended with 3.0 μB. That state is kept at every temperature. That parts the two spins' edges by 670 meV for holes and 703 meV for electrons. Once heat disorders the moments both spins would count alike, which can double a band's effective density of states and add up to (k/e) ln 2 to the size of its Seebeck coefficient.

VASP printed these iterations, with the energy, its change and the residuals:

```
       N       E                     dE             d eps       ncg     rms          rms(c)
DAV:   1     0.107630372476E+05    0.10763E+05   -0.14559E+05 16235   0.263E+03
DAV:   2     0.298005293025E+04   -0.77830E+04   -0.73519E+04 17695   0.113E+03
DAV:   3     0.326711464357E+03   -0.26533E+04   -0.24979E+04 25250   0.742E+02
DAV:   4    -0.361581870993E+03   -0.68829E+03   -0.63963E+03 26985   0.414E+02
DAV:   5    -0.500923566067E+03   -0.13934E+03   -0.13418E+03 26960   0.237E+02
DAV:   6    -0.531392477784E+03   -0.30469E+02   -0.29401E+02 26730   0.116E+02    0.836E+01
DAV:   7    -0.380220038876E+03    0.15117E+03   -0.33214E+02 24970   0.146E+02    0.785E+01
DAV:   8    -0.378200637018E+03    0.20194E+01   -0.21463E+02 25275   0.162E+02    0.511E+01
DAV:   9    -0.376107479823E+03    0.20932E+01   -0.63974E+01 25900   0.677E+01    0.449E+01
DAV:  10    -0.372694833816E+03    0.34126E+01   -0.15755E+01 25590   0.627E+01    0.336E+01
DAV:  11    -0.374411009114E+03   -0.17162E+01   -0.60638E+00 25240   0.429E+01    0.291E+01
DAV:  12    -0.373863322454E+03    0.54769E+00   -0.76562E+00 23335   0.862E+01    0.143E+01
DAV:  13    -0.375765905217E+03   -0.19026E+01   -0.44860E+00 26770   0.195E+01    0.101E+01
DAV:  14    -0.376429441225E+03   -0.66354E+00   -0.13693E+00 21820   0.309E+01    0.459E+00
DAV:  15    -0.376515865883E+03   -0.86425E-01   -0.11177E+00 26900   0.113E+01    0.331E+00
DAV:  16    -0.376596351335E+03   -0.80485E-01   -0.21216E-01 25420   0.109E+01    0.252E+00
DAV:  17    -0.376651113115E+03   -0.54762E-01   -0.14184E-01 26490   0.737E+00    0.163E+00
DAV:  18    -0.376668530100E+03   -0.17417E-01   -0.56904E-02 26540   0.481E+00    0.112E+00
DAV:  19    -0.376679961123E+03   -0.11431E-01   -0.58578E-02 25660   0.479E+00    0.681E-01
DAV:  20    -0.376683104232E+03   -0.31431E-02   -0.31768E-02 26410   0.229E+00    0.504E-01
DAV:  21    -0.376687218586E+03   -0.41144E-02   -0.30001E-02 25650   0.193E+00    0.377E-01
DAV:  22    -0.376691042676E+03   -0.38241E-02   -0.20286E-02 23220   0.129E+00    0.295E-01
DAV:  23    -0.376692978211E+03   -0.19355E-02   -0.97620E-03 19620   0.926E-01    0.248E-01
DAV:  24    -0.376695419511E+03   -0.24413E-02   -0.14277E-02 18620   0.918E-01    0.201E-01
DAV:  25    -0.376699231667E+03   -0.38122E-02   -0.55817E-02 21600   0.136E+00    0.185E-01
DAV:  26    -0.376702337274E+03   -0.31056E-02   -0.44629E-02 19640   0.106E+00    0.162E-01
DAV:  27    -0.376704599957E+03   -0.22627E-02   -0.30163E-02 18540   0.835E-01    0.137E-01
DAV:  28    -0.376706568761E+03   -0.19688E-02   -0.42192E-02 18860   0.953E-01    0.125E-01
DAV:  29    -0.376707797427E+03   -0.12287E-02   -0.79798E-03 16400   0.451E-01    0.981E-02
DAV:  30    -0.376708904661E+03   -0.11072E-02   -0.27854E-02 15770   0.749E-01    0.994E-02
DAV:  31    -0.376709777403E+03   -0.87274E-03   -0.16729E-02 16890   0.562E-01    0.907E-02
DAV:  32    -0.376710278544E+03   -0.50114E-03   -0.26569E-03 13300   0.262E-01    0.710E-02
DAV:  33    -0.376710404661E+03   -0.12612E-03   -0.36514E-02 15590   0.882E-01    0.936E-02
DAV:  34    -0.376711075145E+03   -0.67048E-03   -0.13392E-03 14470   0.244E-01    0.452E-02
DAV:  35    -0.376711177031E+03   -0.10189E-03   -0.86686E-03 12590   0.465E-01    0.431E-02
DAV:  36    -0.376710871309E+03    0.30572E-03   -0.29483E-02 16770   0.767E-01    0.767E-02
DAV:  37    -0.376711415176E+03   -0.54387E-03   -0.11954E-03 13940   0.189E-01    0.263E-02
DAV:  38    -0.376711446760E+03   -0.31584E-04   -0.24854E-04 13050   0.968E-02    0.190E-02
DAV:  39    -0.376711448566E+03   -0.18057E-05   -0.19840E-04  9510   0.113E-01    0.108E-02
DAV:  40    -0.376711449448E+03   -0.88286E-06   -0.61762E-04  9790   0.146E-01    0.140E-02
DAV:  41    -0.376711458129E+03   -0.86806E-05   -0.25508E-05  9140   0.608E-02    0.760E-03
DAV:  42    -0.376711460665E+03   -0.25358E-05   -0.22256E-05  9060   0.595E-02
   1 F= -.37671146E+03 E0= -.37671146E+03  d E =-.127901E-31  mag=     3.0002
```

Transport needs the bands' slopes within a few kT of each edge, which a uniform mesh smooths over where a valley is narrow. So the levels were found on an 8×6×4 mesh. No band bends sharply enough near an edge to need a finer spacing there. The mesh has 70 distinct k-points. 14 valence and 4 conduction levels come within 1.2 eV of the edges, and BoltzTraP2 fitted each by a Fourier series that reaches 90 Å in real space. The density, the levels and the fit took 4127 s on 60 CPUs (Intel Xeon).

These are the levels in eV that VASP returned at those k-points, beginning with the nearest to either edge. V1 is the highest valence level and C1 the lowest conduction level.

| k | V3 | V2 | V1 | C1 | C2 | C3 |
| --- | --- | --- | --- | --- | --- | --- |
| (0.5, 0, 0) | 2.4217 | 2.4577 | 2.8528 | 4.3318 | 4.5290 | 5.0557 |
| (0, 0, 0) | 2.3810 | 2.4168 | 3.0930 | 4.3338 | 4.5962 | 5.0350 |
| (0, 0, 0.5) | 2.3809 | 2.4174 | 3.0930 | 4.4050 | 4.5245 | 5.0455 |
| (0.375, 0, 0) | 2.4155 | 2.4531 | 2.8983 | 4.3319 | 4.5365 | 5.0529 |
| (0, 0, 0.25) | 2.3809 | 2.4170 | 3.0929 | 4.3629 | 4.5667 | 5.0402 |
| (0.25, 0, 0) | 2.3995 | 2.4397 | 2.9926 | 4.3321 | 4.5574 | 5.0458 |
| (0.125, 0, 0) | 2.3820 | 2.4238 | 3.0674 | 4.3331 | 4.5835 | 5.0381 |
| (0, 0.167, 0) | 2.3780 | 2.4075 | 3.0913 | 4.3378 | 4.5943 | 5.0811 |
| (0, 0.167, 0.25) | 2.3780 | 2.4083 | 3.0911 | 4.3667 | 4.5655 | 5.0868 |
| (0, 0.167, −0.25) | 2.3781 | 2.4080 | 3.0911 | 4.3672 | 4.5649 | 5.0871 |
| (0, 0.167, 0.5) | 2.3780 | 2.4088 | 3.0910 | 4.4095 | 4.5227 | 5.0926 |
| (0, 0.333, 0) | 2.3714 | 2.3872 | 3.0880 | 4.3507 | 4.5905 | 5.1594 |
| (0.375, 0.167, 0) | 2.4093 | 2.4429 | 2.8981 | 4.3369 | 4.5339 | 5.0989 |
| (0.25, 0.167, 0) | 2.3935 | 2.4300 | 2.9919 | 4.3370 | 4.5552 | 5.0919 |
| (0.5, 0.167, 0) | 2.4156 | 2.4473 | 2.8531 | 4.3370 | 4.5264 | 5.1017 |
| (0.125, 0.167, 0) | 2.3773 | 2.4145 | 3.0660 | 4.3374 | 4.5816 | 5.0844 |
| (0, 0.333, 0.25) | 2.3715 | 2.3887 | 3.0873 | 4.3791 | 4.5625 | 5.1639 |
| (0, 0.333, −0.25) | 2.3715 | 2.3885 | 3.0873 | 4.3799 | 4.5617 | 5.1645 |
| (0, 0.333, 0.5) | 2.3715 | 2.3898 | 3.0868 | 4.4230 | 4.5191 | 5.1689 |
| (0, 0.5, 0) | 2.3680 | 2.3761 | 3.0863 | 4.3610 | 4.5886 | 5.0966 |
| (0, 0.5, 0.25) | 2.3680 | 2.3777 | 3.0853 | 4.3892 | 4.5607 | 5.1016 |
| (0, 0.5, 0.5) | 2.3680 | 2.3794 | 3.0846 | 4.4334 | 4.5171 | 5.1068 |
| (0.125, 0.333, 0) | 2.3681 | 2.3936 | 3.0631 | 4.3509 | 4.5776 | 5.1637 |
| (0.25, 0.333, 0) | 2.3804 | 2.4079 | 2.9900 | 4.3516 | 4.5505 | 5.1737 |
| (0.375, 0.333, 0) | 2.3959 | 2.4201 | 2.8977 | 4.3526 | 4.5286 | 5.1831 |
| (0.5, 0.333, 0) | 2.4020 | 2.4241 | 2.8533 | 4.3530 | 4.5209 | 5.1869 |
| (0.5, 0, 0.25) | 2.4222 | 2.4614 | 2.8404 | 4.3571 | 4.5101 | 5.0602 |
| (0.375, 0, 0.25) | 2.4158 | 2.4563 | 2.8831 | 4.3576 | 4.5163 | 5.0574 |
| (0.25, 0, 0.25) | 2.3997 | 2.4417 | 2.9781 | 4.3592 | 4.5341 | 5.0506 |
| (0.125, 0.5, 0) | 2.3635 | 2.3812 | 3.0615 | 4.3615 | 4.5754 | 5.1003 |
| (0.125, 0, 0.25) | 2.3822 | 2.4247 | 3.0616 | 4.3617 | 4.5561 | 5.0433 |
| (0.5, 0.167, 0.25) | 2.4158 | 2.4513 | 2.8406 | 4.3617 | 4.5078 | 5.1063 |
| (0.375, 0.167, 0.25) | 2.4095 | 2.4463 | 2.8832 | 4.3621 | 4.5142 | 5.1036 |
| (0.5, 0.167, −0.25) | 2.4159 | 2.4513 | 2.8403 | 4.3624 | 4.5072 | 5.1064 |
| (0.375, 0.167, −0.25) | 2.4096 | 2.4462 | 2.8829 | 4.3628 | 4.5136 | 5.1037 |
| (0.25, 0.5, 0) | 2.3733 | 2.3939 | 2.9890 | 4.3632 | 4.5480 | 5.1092 |
| (0.25, 0.167, 0.25) | 2.3935 | 2.4320 | 2.9774 | 4.3635 | 4.5322 | 5.0969 |
| (0.25, 0.167, −0.25) | 2.3936 | 2.4318 | 2.9773 | 4.3642 | 4.5316 | 5.0970 |
| (0.125, 0.167, 0.25) | 2.3774 | 2.4156 | 3.0602 | 4.3656 | 4.5547 | 5.0899 |
| (0.125, 0.167, −0.25) | 2.3774 | 2.4154 | 3.0602 | 4.3662 | 4.5541 | 5.0902 |
| (0.375, 0.5, 0) | 2.3886 | 2.4059 | 2.8974 | 4.3648 | 4.5258 | 5.1176 |
| (0.5, 0.5, 0) | 2.3950 | 2.4107 | 2.8534 | 4.3655 | 4.5181 | 5.1210 |
| (0.125, 0.333, 0.25) | 2.3680 | 2.3952 | 3.0572 | 4.3786 | 4.5514 | 5.1680 |
| (0.125, 0.333, −0.25) | 2.3680 | 2.3949 | 3.0571 | 4.3794 | 4.5506 | 5.1684 |
| (0.125, 0, 0.5) | 2.3823 | 2.4254 | 3.0558 | 4.4023 | 4.5166 | 5.0484 |
| (0.125, 0.5, 0.25) | 2.3635 | 2.3833 | 3.0555 | 4.3891 | 4.5495 | 5.1051 |
| (0.125, 0.167, 0.5) | 2.3775 | 2.4164 | 3.0544 | 4.4070 | 4.5146 | 5.0955 |
| (0.125, 0.333, 0.5) | 2.3680 | 2.3964 | 3.0511 | 4.4211 | 4.5104 | 5.1727 |
| (0.125, 0.5, 0.5) | 2.3636 | 2.3853 | 3.0495 | 4.4321 | 4.5083 | 5.1100 |
| (0.5, 0.333, 0.25) | 2.4021 | 2.4284 | 2.8408 | 4.3767 | 4.5030 | 5.1901 |
| (0.375, 0.333, 0.25) | 2.3960 | 2.4234 | 2.8830 | 4.3769 | 4.5096 | 5.1865 |
| (0.25, 0.333, 0.25) | 2.3805 | 2.4100 | 2.9760 | 4.3776 | 4.5283 | 5.1775 |
| (0.5, 0.333, −0.25) | 2.4023 | 2.4284 | 2.8404 | 4.3777 | 4.5021 | 5.1900 |
| (0.375, 0.333, −0.25) | 2.3961 | 2.4234 | 2.8827 | 4.3778 | 4.5087 | 5.1865 |
| (0.25, 0.333, −0.25) | 2.3805 | 2.4098 | 2.9758 | 4.3784 | 4.5274 | 5.1777 |
| (0.25, 0.5, 0.25) | 2.3732 | 2.3967 | 2.9750 | 4.3890 | 4.5261 | 5.1130 |
| (0.375, 0.5, 0.25) | 2.3887 | 2.4101 | 2.8828 | 4.3890 | 4.5072 | 5.1208 |
| (0.5, 0.5, 0.25) | 2.3989 | 2.4155 | 2.8406 | 4.3890 | 4.5005 | 5.1239 |
| (0.5, 0, 0.5) | 2.4226 | 2.4650 | 2.8280 | 4.3912 | 4.4823 | 5.0646 |
| (0.375, 0, 0.5) | 2.4161 | 2.4596 | 2.8679 | 4.3925 | 4.4870 | 5.0619 |
| (0.5, 0.167, 0.5) | 2.4162 | 2.4549 | 2.8280 | 4.3964 | 4.4791 | 5.1109 |
| (0.25, 0, 0.5) | 2.3996 | 2.4436 | 2.9634 | 4.3967 | 4.5001 | 5.0554 |
| (0.375, 0.167, 0.5) | 2.4098 | 2.4494 | 2.8680 | 4.3978 | 4.4839 | 5.1084 |
| (0.25, 0.167, 0.5) | 2.3936 | 2.4338 | 2.9629 | 4.4018 | 4.4976 | 5.1021 |
| (0.5, 0.333, 0.5) | 2.4024 | 2.4326 | 2.8281 | 4.4130 | 4.4725 | 5.1934 |
| (0.375, 0.333, 0.5) | 2.3962 | 2.4267 | 2.8680 | 4.4142 | 4.4777 | 5.1900 |
| (0.25, 0.333, 0.5) | 2.3805 | 2.4119 | 2.9617 | 4.4172 | 4.4923 | 5.1816 |
| (0.5, 0.5, 0.5) | 2.4029 | 2.4199 | 2.8280 | 4.4261 | 4.4691 | 5.1268 |
| (0.375, 0.5, 0.5) | 2.3888 | 2.4141 | 2.8678 | 4.4270 | 4.4745 | 5.1239 |
| (0.25, 0.5, 0.5) | 2.3734 | 2.3997 | 2.9611 | 4.4293 | 4.4897 | 5.1171 |

BoltzTraP2 returned 3.0930 eV for the valence band's top and 4.3318 eV for the conduction band's bottom. Their difference is a gap of 1.239 eV, against 0.057 eV in the run that relaxed the cell, which had rVV10 and other settings, and no Hubbard term. The gap is left as it is, with no hybrid's correction.

A series can swing between its points, so 36 further k-points beside the edges were calculated and kept out of the fit:

| k | V1 calculated | V1 fitted | C1 calculated | C1 fitted |
| --- | --- | --- | --- | --- |
| (−0.004, 0.007, 0.018) | 3.0929 | 3.0930 | 4.3339 | 4.3339 |
| (0.02, −0.019, 0.013) | 3.0923 | 3.0924 | 4.3339 | 4.3339 |
| (0.012, 0.047, −0.048) | 3.0925 | 3.0926 | 4.3352 | 4.3351 |
| (0.051, −0.038, −0.088) | 3.0884 | 3.0886 | 4.3377 | 4.3374 |
| (−0.004, 0.007, 0.268) | 3.0929 | 3.0929 | 4.3667 | 4.3669 |
| (0.02, −0.019, 0.263) | 3.0920 | 3.0921 | 4.3657 | 4.3659 |
| (0.012, 0.047, 0.202) | 3.0924 | 3.0925 | 4.3537 | 4.3533 |
| (0.051, −0.038, 0.162) | 3.0881 | 3.0882 | 4.3467 | 4.3462 |
| (−0.004, 0.007, −0.482) | 3.0929 | 3.0930 | 4.4047 | 4.4047 |
| (0.02, −0.019, −0.487) | 3.0920 | 3.0920 | 4.4048 | 4.4048 |
| (0.012, 0.047, 0.452) | 3.0925 | 3.0924 | 4.4028 | 4.4030 |
| (0.051, −0.038, 0.412) | 3.0866 | 3.0865 | 4.3969 | 4.3975 |
| (−0.004, 0.174, 0.018) | 3.0912 | 3.0912 | 4.3383 | 4.3383 |
| (0.02, 0.148, 0.013) | 3.0910 | 3.0910 | 4.3370 | 4.3369 |
| (0.012, 0.214, −0.048) | 3.0902 | 3.0902 | 4.3419 | 4.3417 |
| (0.051, 0.129, −0.088) | 3.0875 | 3.0876 | 4.3401 | 4.3397 |
| (−0.004, 0.174, 0.268) | 3.0909 | 3.0909 | 4.3709 | 4.3711 |
| (0.02, 0.148, 0.263) | 3.0907 | 3.0906 | 4.3686 | 4.3688 |
| (0.012, 0.214, 0.202) | 3.0899 | 3.0899 | 4.3600 | 4.3595 |
| (0.051, 0.129, 0.162) | 3.0871 | 3.0872 | 4.3487 | 4.3481 |
| (0.121, 0.007, 0.018) | 3.0688 | 3.0688 | 4.3333 | 4.3333 |
| (0.145, −0.019, 0.013) | 3.0586 | 3.0586 | 4.3331 | 4.3330 |
| (0.137, 0.047, −0.048) | 3.0617 | 3.0617 | 4.3345 | 4.3343 |
| (0.176, −0.038, −0.088) | 3.0406 | 3.0405 | 4.3367 | 4.3363 |
| (0.246, 0.007, 0.018) | 2.9953 | 2.9952 | 4.3323 | 4.3323 |
| (0.27, −0.019, 0.013) | 2.9776 | 2.9775 | 4.3322 | 4.3321 |
| (0.262, 0.047, −0.048) | 2.9827 | 2.9826 | 4.3336 | 4.3334 |
| (0.301, −0.038, −0.088) | 2.9506 | 2.9505 | 4.3358 | 4.3355 |
| (0.371, 0.007, 0.018) | 2.9007 | 2.9006 | 4.3320 | 4.3320 |
| (0.395, −0.019, 0.013) | 2.8860 | 2.8860 | 4.3320 | 4.3320 |
| (0.387, 0.047, −0.048) | 2.8899 | 2.8899 | 4.3333 | 4.3332 |
| (0.426, −0.038, −0.088) | 2.8677 | 2.8677 | 4.3356 | 4.3353 |
| (0.496, 0.007, 0.018) | 2.8528 | 2.8528 | 4.3320 | 4.3319 |
| (−0.48, −0.019, 0.013) | 2.8541 | 2.8540 | 4.3320 | 4.3319 |
| (−0.488, 0.047, −0.048) | 2.8528 | 2.8528 | 4.3334 | 4.3332 |
| (−0.449, −0.038, −0.088) | 2.8592 | 2.8592 | 4.3356 | 4.3353 |

Over all the bands, weighted by how near each level is to its edge, the root mean square miss is 0.2 meV. The series doesn't overshoot the calculated edges.

### Valleys and band edges

A valley is a minimum of a band's distance from the gap. Minima with a barrier of under 15 meV between them count as one valley, which is placed at a point of symmetry if it holds one, and its depth is that of its lowest point. These lie within 0.3 eV of their edge. Copies are those that symmetry makes, less any that are joined in that way, and more copies or bands hold more carriers at the same energy. Each band here holds one electron to a cell, since the two spins are counted apart.

| Carriers | k | Depth (eV) | Copies | Bands |
| --- | --- | --- | --- | --- |
| holes | (0, 0, 0.5) | 0.000 | 1 | 1 |
| electrons | (0.5, 0, 0) | 0.000 | 1 | 1 |
| electrons | (0.5, 0.5, 0.5) | 0.137 | 1 | 1 |

The highest valence band is 0.27 eV wide among the calculated points, and the lowest conduction band 0.10 eV.

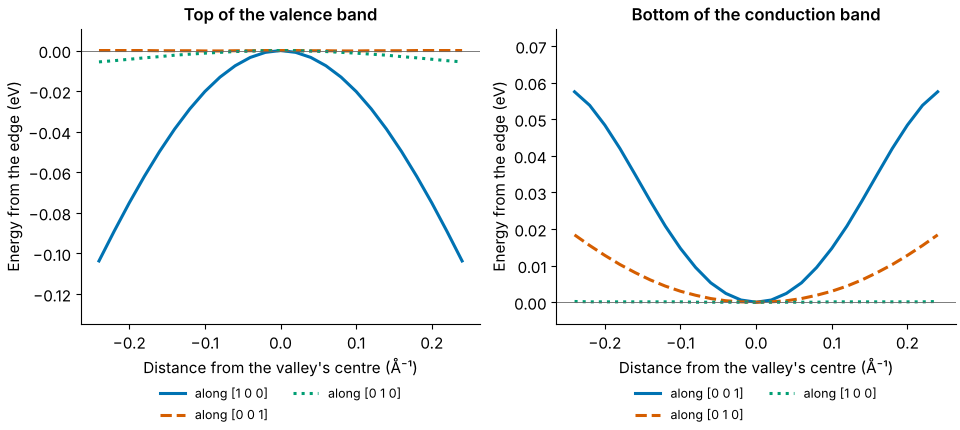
The interpolated bands of K8MnZn2Co2Cu2PtF24 (S416) near each edge, in r²SCAN+U, along the three principal axes of that side's conductivity. Thick lines are the band at the edge, and thin ones any of the next three that come into view. The two panels have their own scales.

The band at the holes' edge, in eV from that edge, through k = (0, 0, 0.5):

| Distance (Å⁻¹) | Along [1 0 0] | Along [0 0 1] | Along [0 1 0] |
| --- | --- | --- | --- |
| −0.24 | −0.1037 | 0.0000 | −0.0056 |
| −0.22 | −0.0891 | 0.0000 | −0.0050 |
| −0.20 | −0.0751 | 0.0000 | −0.0043 |
| −0.18 | −0.0620 | 0.0000 | −0.0036 |
| −0.16 | −0.0498 | −0.0001 | −0.0030 |
| −0.14 | −0.0387 | −0.0001 | −0.0023 |
| −0.12 | −0.0288 | −0.0001 | −0.0018 |
| −0.10 | −0.0202 | −0.0002 | −0.0013 |
| −0.08 | −0.0131 | −0.0002 | −0.0009 |
| −0.06 | −0.0075 | −0.0001 | −0.0005 |
| −0.04 | −0.0034 | −0.0001 | −0.0003 |
| −0.02 | −0.0009 | 0.0000 | −0.0001 |
| 0.00 | 0.0000 | 0.0000 | 0.0000 |
| 0.02 | −0.0009 | 0.0000 | −0.0001 |
| 0.04 | −0.0034 | −0.0001 | −0.0003 |
| 0.06 | −0.0075 | −0.0001 | −0.0005 |
| 0.08 | −0.0131 | −0.0002 | −0.0009 |
| 0.10 | −0.0202 | −0.0002 | −0.0013 |
| 0.12 | −0.0288 | −0.0001 | −0.0018 |
| 0.14 | −0.0387 | −0.0001 | −0.0023 |
| 0.16 | −0.0498 | −0.0001 | −0.0030 |
| 0.18 | −0.0620 | 0.0000 | −0.0036 |
| 0.20 | −0.0751 | 0.0000 | −0.0043 |
| 0.22 | −0.0891 | 0.0000 | −0.0050 |
| 0.24 | −0.1037 | 0.0000 | −0.0056 |

Its rise is its mean move away from the gap at ±0.04 Å⁻¹, and a parabola has m/mₑ = 3.81 eV Å² × k² over that rise. These masses are the fitted series' at this one point, and the next section's average over all the warm carriers.

| Along | Rise (meV) | Mass (mₑ) |
| --- | --- | --- |
| [1 0 0] | 3.40 | 1.8 |
| [0 0 1] | 0.10 | flat |
| [0 1 0] | 0.30 | 20 |

The band at the electrons' edge, in eV from that edge, through k = (0.5, 0, 0):

| Distance (Å⁻¹) | Along [0 0 1] | Along [0 1 0] | Along [1 0 0] |
| --- | --- | --- | --- |
| −0.24 | 0.0575 | 0.0184 | 0.0002 |
| −0.22 | 0.0538 | 0.0155 | 0.0001 |
| −0.20 | 0.0484 | 0.0128 | 0.0001 |
| −0.18 | 0.0420 | 0.0103 | 0.0001 |
| −0.16 | 0.0349 | 0.0081 | 0.0001 |
| −0.14 | 0.0277 | 0.0061 | 0.0001 |
| −0.12 | 0.0208 | 0.0044 | 0.0001 |
| −0.10 | 0.0147 | 0.0030 | 0.0001 |
| −0.08 | 0.0095 | 0.0019 | 0.0000 |
| −0.06 | 0.0053 | 0.0010 | 0.0000 |
| −0.04 | 0.0024 | 0.0004 | 0.0000 |
| −0.02 | 0.0006 | 0.0001 | 0.0000 |
| 0.00 | 0.0000 | 0.0000 | 0.0000 |
| 0.02 | 0.0006 | 0.0001 | 0.0000 |
| 0.04 | 0.0024 | 0.0004 | 0.0000 |
| 0.06 | 0.0053 | 0.0010 | 0.0000 |
| 0.08 | 0.0095 | 0.0019 | 0.0000 |
| 0.10 | 0.0147 | 0.0030 | 0.0001 |
| 0.12 | 0.0208 | 0.0044 | 0.0001 |
| 0.14 | 0.0277 | 0.0061 | 0.0001 |
| 0.16 | 0.0349 | 0.0081 | 0.0001 |
| 0.18 | 0.0420 | 0.0103 | 0.0001 |
| 0.20 | 0.0484 | 0.0128 | 0.0001 |
| 0.22 | 0.0538 | 0.0155 | 0.0001 |
| 0.24 | 0.0575 | 0.0184 | 0.0002 |

Its rises and masses are found in the same way.

| Along | Rise (meV) | Mass (mₑ) |
| --- | --- | --- |
| [0 0 1] | 2.40 | 2.5 |
| [0 1 0] | 0.40 | 15 |
| [1 0 0] | 0.00 | flat |

### Effective masses

The mass that counts for conduction averages over every valley and band that the carriers occupy. With one time τ between collisions, σ = ne²τ/m, so the calculated σ/τ and n give the tensor 1/m without any knowledge of τ.

For holes at 300 K, BoltzTraP2 returned these densities and conductivities, with σ/τ in 10¹⁶ S/(m s):

| Fermi level into the band (eV) | Holes per cm³ | xx | xy | xz | yy | yz | zz |
| --- | --- | --- | --- | --- | --- | --- | --- |
| −0.260 | 1.40×10¹⁶ | 0.0001 | 0.0000 | 0.0000 | 0.0161 | 0.0000 | 0.0002 |
| −0.240 | 3.04×10¹⁶ | 0.0002 | 0.0000 | 0.0000 | 0.0349 | 0.0000 | 0.0005 |
| −0.220 | 6.59×10¹⁶ | 0.0004 | 0.0000 | 0.0000 | 0.0755 | 0.0000 | 0.0010 |
| −0.200 | 1.43×10¹⁷ | 0.0008 | 0.0000 | 0.0000 | 0.1637 | 0.0000 | 0.0022 |
| −0.180 | 3.10×10¹⁷ | 0.0018 | 0.0000 | 0.0000 | 0.3548 | 0.0000 | 0.0048 |
| −0.160 | 6.71×10¹⁷ | 0.0038 | 0.0000 | 0.0000 | 0.7685 | 0.0000 | 0.0104 |
| −0.140 | 1.45×10¹⁸ | 0.0082 | 0.0000 | −0.0001 | 1.6633 | 0.0000 | 0.0225 |
| −0.120 | 3.14×10¹⁸ | 0.0176 | 0.0000 | −0.0002 | 3.5935 | 0.0000 | 0.0488 |
| −0.100 | 6.75×10¹⁸ | 0.0377 | 0.0000 | −0.0004 | 7.7343 | 0.0000 | 0.1052 |
| −0.080 | 1.44×10¹⁹ | 0.0792 | 0.0000 | −0.0009 | 16.5129 | 0.0000 | 0.2256 |
| −0.060 | 3.03×10¹⁹ | 0.1609 | 0.0000 | −0.0019 | 34.6702 | 0.0000 | 0.4786 |
| −0.040 | 6.17×10¹⁹ | 0.3055 | 0.0000 | −0.0039 | 70.4229 | 0.0000 | 0.9921 |

Between those rows, the 1.0×10¹⁷ holes per cm³ of a net doping of 10¹⁷ have this σ/τ, in the same unit:

```
    0.000566     0.000000    -0.000006
    0.000000     0.114567     0.000000
   -0.000006     0.000000     0.001551
```

Dividing by ne²/mₑ = 0.2818, also in that unit, gives 1/m in 1/mₑ:

```
    0.00201     0.00000    -0.00002
    0.00000     0.40656     0.00000
   -0.00002     0.00000     0.00551
```

Its principal masses are 2.5 along [−1 0 0], over 30 along [0 0 −1] and over 30 along [0 −1 0]. The conductivity mass of grains side by side is their harmonic mean, 7.24 mₑ. The Fermi level lies 0.209 eV from the edge, inside the gap, where one parabolic band of free electrons would hold 7.67×10¹⁵ per cm³. The density-of-states mass is therefore (1.00×10¹⁷/7.67×10¹⁵)^(2/3) = 5.54 mₑ.

For electrons at 300 K, BoltzTraP2 returned these densities and conductivities, with σ/τ in 10¹⁶ S/(m s):

| Fermi level into the band (eV) | Electrons per cm³ | xx | xy | xz | yy | yz | zz |
| --- | --- | --- | --- | --- | --- | --- | --- |
| −0.279 | 1.09×10¹⁶ | 0.0010 | 0.0000 | −0.0001 | 0.0000 | 0.0000 | 0.0086 |
| −0.259 | 2.37×10¹⁶ | 0.0023 | 0.0000 | −0.0001 | 0.0000 | 0.0000 | 0.0187 |
| −0.239 | 5.13×10¹⁶ | 0.0049 | 0.0000 | −0.0003 | 0.0001 | 0.0000 | 0.0405 |
| −0.219 | 1.11×10¹⁷ | 0.0106 | 0.0000 | −0.0006 | 0.0002 | 0.0000 | 0.0879 |
| −0.199 | 2.41×10¹⁷ | 0.0230 | 0.0000 | −0.0012 | 0.0003 | 0.0000 | 0.1904 |
| −0.179 | 5.22×10¹⁷ | 0.0498 | 0.0000 | −0.0027 | 0.0007 | 0.0000 | 0.4126 |
| −0.159 | 1.13×10¹⁸ | 0.1079 | 0.0000 | −0.0058 | 0.0016 | 0.0000 | 0.8938 |
| −0.139 | 2.45×10¹⁸ | 0.2334 | 0.0000 | −0.0125 | 0.0035 | 0.0000 | 1.9341 |
| −0.119 | 5.29×10¹⁸ | 0.5038 | 0.0000 | −0.0270 | 0.0075 | 0.0000 | 4.1774 |
| −0.099 | 1.14×10¹⁹ | 1.0817 | 0.0000 | −0.0579 | 0.0163 | 0.0000 | 8.9854 |
| −0.079 | 2.44×10¹⁹ | 2.2976 | 0.0000 | −0.1228 | 0.0350 | 0.0000 | 19.1572 |
| −0.059 | 5.16×10¹⁹ | 4.7715 | 0.0000 | −0.2542 | 0.0745 | 0.0000 | 40.1008 |

Between those rows, the 1.0×10¹⁷ electrons per cm³ of a net doping of 10¹⁷ have this σ/τ, in the same unit:

```
    0.009548     0.000000    -0.000512
    0.000000     0.000142     0.000000
   -0.000512     0.000000     0.079050
```

Dividing by ne²/mₑ = 0.2818, also in that unit, gives 1/m in 1/mₑ:

```
    0.03388     0.00000    -0.00182
    0.00000     0.00050     0.00000
   -0.00182     0.00000     0.28053
```

Its principal masses are 3.6 along [0 0 −1], 30 along [0 −1 0] and over 30 along [−1 0 0]. The conductivity mass of grains side by side is their harmonic mean, 9.53 mₑ. The Fermi level lies 0.222 eV from the edge, inside the gap, where one parabolic band of free electrons would hold 4.77×10¹⁵ per cm³. The density-of-states mass is therefore (1.00×10¹⁷/4.77×10¹⁵)^(2/3) = 7.61 mₑ.

Hotter carriers reach further from the edge, where a band is no longer a parabola and other valleys begin:

| Carriers | T (K) | Lightest | Middle | Heaviest | Conductivity mass | Density-of-states mass |
| --- | --- | --- | --- | --- | --- | --- |
| holes | 300 | 2.46 | over 30 | over 30 | 7.24 | 5.54 |
| holes | 600 | 2.78 | over 30 | over 30 | 8.16 | 3.72 |
| holes | 900 | 3.29 | over 30 | over 30 | 9.63 | 2.94 |
| electrons | 300 | 3.56 | 29.5 | over 30 | 9.53 | 7.61 |
| electrons | 600 | 5.89 | over 30 | over 30 | 15.8 | 5.58 |
| electrons | 900 | 8.46 | over 30 | over 30 | 22.7 | 4.53 |

### The undoped crystal

A band holds carriers as N = 2(m kT/2πħ²)^(3/2) levels at its edge would, with m the density-of-states mass above. Heat then excites nᵢ = √(N_c N_v) exp(−E_g/2kT) of each kind. The gap is 1.239 eV, as these bands have it, and is kept at its value for atoms at rest.

| T (K) | N_c (per cm³) | N_v (per cm³) | E_g/2kT | nᵢ (per cm³) | Fermi level above the valence top (eV) |
| --- | --- | --- | --- | --- | --- |
| 300 | 5.26×10²⁰ | 3.27×10²⁰ | 23.96 | 1.63×10¹⁰ | 0.613 |
| 600 | 9.36×10²⁰ | 5.09×10²⁰ | 11.98 | 4.33×10¹⁵ | 0.604 |
| 900 | 1.26×10²¹ | 6.56×10²⁰ | 7.99 | 3.09×10¹⁷ | 0.594 |

### Limits

Any open shell's filling is the one in which the run settled, and wasn't compared with others. No Boltzmann mobility is given. Moments that heat has disordered would scatter the carriers and change their bands, which this calculation leaves out. Whether the crystal can be doped is a question for its defects.

Further known sources of error: the choice of spin order or orbital filling.

## Thermoelectric transport in K8MnZn2Co2Cu2PtF24 (S416)

The bands are VASP's, in r²SCAN, with a Hubbard U where the polymorph has one.

The values are those of state S416, which stands for the polymorph. The bands, and any rates of scattering, are those of the calculation of the carriers.

### From the bands alone

The Seebeck coefficient S is the mean entropy that a carrier takes with it, over its charge. It depends on how the time between collisions changes with energy, and not on its size, so with few carriers, all of one kind, the bands nearly settle it. Rigid bands are filled to each doping. Two simple models show how much it hangs on the scattering: one time for all carriers, and a rate in proportion to the density of states, as sound waves give. σ/τ is the conductivity for each second of that one time. A mean S is tr(σS)/tr σ, in which each direction counts by its conductivity, so off-diagonal terms can put it outside the three entries shown. The second model's rate can turn the sign of S, which is that model's doing and no prediction. Where heat excites about as many carriers as the doping gives, electrons and holes cancel in S, which then hangs on the gap and on the ratio of their times.

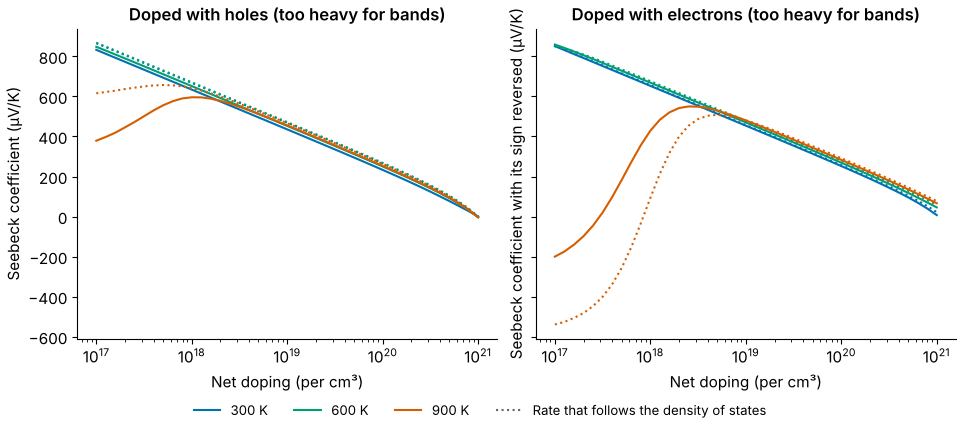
The Seebeck coefficient of K8MnZn2Co2Cu2PtF24 (S416) from its bands alone, for grains side by side. Solid lines give every carrier the same time between collisions, and dotted ones a rate of scattering in proportion to the density of states. Where the carriers are too heavy for bands, the values are only formal.

With holes, which are too heavy for band transport, so that these are formal values, BoltzTraP2's sums give the following, with S in μV/K:

| T (K) | Net doping per cm³ | Fermi level into the band (eV) | S xx | S yy | S zz | Mean S | Mean S in the second model | σ/τ (S/(m s)) |
| --- | --- | --- | --- | --- | --- | --- | --- | --- |
| 300 | 10¹⁷ | −0.209 | +742 | +832 | +880 | +833 | +866 | 3.89×10¹⁴ |
| 300 | 3×10¹⁷ | −0.181 | +648 | +738 | +785 | +738 | +771 | 1.17×10¹⁵ |
| 300 | 10¹⁸ | −0.150 | +544 | +634 | +681 | +634 | +667 | 3.89×10¹⁵ |
| 300 | 3×10¹⁸ | −0.121 | +449 | +539 | +586 | +539 | +573 | 1.17×10¹⁶ |
| 300 | 10¹⁹ | −0.090 | +344 | +435 | +482 | +435 | +469 | 3.89×10¹⁶ |
| 300 | 3×10¹⁹ | −0.060 | +248 | +340 | +386 | +340 | +373 | 1.16×10¹⁷ |
| 300 | 10²⁰ | −0.025 | +137 | +233 | +279 | +233 | +265 | 3.86×10¹⁷ |
| 300 | 3×10²⁰ | +0.016 | +18 | +129 | +172 | +129 | +159 | 1.13×10¹⁸ |
| 300 | 10²¹ | +0.134 | −169 | −1 | +34 | 0 | +1 | 2.81×10¹⁸ |
| 600 | 10¹⁷ | −0.441 | +688 | +849 | +794 | +848 | +868 | 3.46×10¹⁴ |
| 600 | 3×10¹⁷ | −0.384 | +663 | +755 | +784 | +755 | +774 | 1.04×10¹⁵ |
| 600 | 10¹⁸ | −0.322 | +568 | +651 | +691 | +652 | +671 | 3.45×10¹⁵ |
| 600 | 3×10¹⁸ | −0.265 | +474 | +556 | +597 | +557 | +576 | 1.03×10¹⁶ |
| 600 | 10¹⁹ | −0.203 | +370 | +452 | +493 | +453 | +472 | 3.45×10¹⁶ |
| 600 | 3×10¹⁹ | −0.144 | +274 | +357 | +397 | +357 | +376 | 1.03×10¹⁷ |
| 600 | 10²⁰ | −0.077 | +165 | +250 | +290 | +250 | +268 | 3.39×10¹⁷ |
| 600 | 3×10²⁰ | −0.005 | +53 | +146 | +186 | +146 | +162 | 9.73×10¹⁷ |
| 600 | 10²¹ | +0.137 | −65 | −4 | +37 | −3 | −2 | 2.18×10¹⁸ |
| 900 | 10¹⁷ | −0.582 | −681 | +730 | −677 | +379 | +616 | 1.39×10¹⁵ |
| 900 | 3×10¹⁷ | −0.558 | −634 | +708 | −616 | +495 | +649 | 1.69×10¹⁵ |
| 900 | 10¹⁸ | −0.497 | −297 | +645 | −226 | +596 | +641 | 3.29×10¹⁵ |
| 900 | 3×10¹⁸ | −0.417 | +292 | +558 | +357 | +552 | +567 | 8.91×10¹⁵ |
| 900 | 10¹⁹ | −0.324 | +426 | +455 | +464 | +455 | +466 | 2.92×10¹⁶ |
| 900 | 3×10¹⁹ | −0.237 | +359 | +359 | +390 | +360 | +371 | 8.71×10¹⁶ |
| 900 | 10²⁰ | −0.138 | +265 | +252 | +286 | +253 | +263 | 2.85×10¹⁷ |
| 900 | 3×10²⁰ | −0.036 | +205 | +148 | +181 | +149 | +157 | 7.99×10¹⁷ |
| 900 | 10²¹ | +0.139 | +449 | −6 | +29 | −4 | −4 | 1.68×10¹⁸ |

With electrons, which are too heavy for band transport, so that these are formal values, BoltzTraP2's sums give the following, with S in μV/K:

| T (K) | Net doping per cm³ | Fermi level into the band (eV) | S xx | S yy | S zz | Mean S | Mean S in the second model | σ/τ (S/(m s)) |
| --- | --- | --- | --- | --- | --- | --- | --- | --- |
| 300 | 10¹⁷ | −0.222 | −833 | −1018 | −853 | −851 | −854 | 2.96×10¹⁴ |
| 300 | 3×10¹⁷ | −0.193 | −738 | −923 | −759 | −757 | −760 | 8.87×10¹⁴ |
| 300 | 10¹⁸ | −0.162 | −634 | −820 | −655 | −653 | −656 | 2.96×10¹⁵ |
| 300 | 3×10¹⁸ | −0.134 | −540 | −725 | −560 | −558 | −561 | 8.87×10¹⁵ |
| 300 | 10¹⁹ | −0.102 | −436 | −621 | −456 | −454 | −457 | 2.95×10¹⁶ |
| 300 | 3×10¹⁹ | −0.073 | −340 | −528 | −361 | −359 | −362 | 8.78×10¹⁶ |
| 300 | 10²⁰ | −0.040 | −234 | −426 | −254 | −252 | −257 | 2.85×10¹⁷ |
| 300 | 3×10²⁰ | −0.007 | −132 | −339 | −151 | −150 | −156 | 7.89×10¹⁷ |
| 300 | 10²¹ | +0.048 | +3 | −275 | −7 | −7 | −23 | 1.65×10¹⁸ |
| 600 | 10¹⁷ | −0.473 | −850 | −396 | −867 | −859 | −850 | 1.79×10¹⁴ |
| 600 | 3×10¹⁷ | −0.416 | −755 | −890 | −772 | −772 | −778 | 5.34×10¹⁴ |
| 600 | 10¹⁸ | −0.354 | −651 | −870 | −669 | −669 | −676 | 1.78×10¹⁵ |
| 600 | 3×10¹⁸ | −0.297 | −557 | −781 | −574 | −574 | −582 | 5.33×10¹⁵ |
| 600 | 10¹⁹ | −0.234 | −453 | −677 | −470 | −470 | −478 | 1.77×10¹⁶ |
| 600 | 3×10¹⁹ | −0.177 | −357 | −582 | −375 | −375 | −383 | 5.27×10¹⁶ |
| 600 | 10²⁰ | −0.112 | −251 | −476 | −269 | −269 | −277 | 1.71×10¹⁷ |
| 600 | 3×10²⁰ | −0.049 | −149 | −376 | −168 | −169 | −178 | 4.68×10¹⁷ |
| 600 | 10²¹ | +0.042 | −13 | −241 | −43 | −46 | −59 | 1.05×10¹⁸ |
| 900 | 10¹⁷ | −0.632 | −698 | +748 | −703 | +200 | +539 | 1.22×10¹⁵ |
| 900 | 3×10¹⁷ | −0.608 | −696 | +757 | −706 | −4 | +413 | 1.18×10¹⁵ |
| 900 | 10¹⁸ | −0.547 | −651 | +692 | −666 | −429 | −93 | 1.61×10¹⁵ |
| 900 | 3×10¹⁸ | −0.467 | −568 | +166 | −584 | −550 | −481 | 3.86×10¹⁵ |
| 900 | 10¹⁹ | −0.375 | −465 | −467 | −482 | −480 | −481 | 1.24×10¹⁶ |
| 900 | 3×10¹⁹ | −0.289 | −370 | −511 | −387 | −388 | −396 | 3.69×10¹⁶ |
| 900 | 10²⁰ | −0.193 | −264 | −422 | −282 | −283 | −292 | 1.20×10¹⁷ |
| 900 | 3×10²⁰ | −0.100 | −164 | −322 | −182 | −184 | −193 | 3.31×10¹⁷ |
| 900 | 10²¹ | +0.025 | −37 | −189 | −63 | −66 | −77 | 8.00×10¹⁷ |

### Limits

U − J is 2.1 eV on Mn d, as fixed by matching HSE06's moment in this compound; 2.8 eV on Co d, as fixed by matching HSE06's moment in this compound; 3.3 eV on Cu d, as fixed by matching HSE06's moment in this compound. The moments were started opposed, as in the lowest of the calculated orders that fit this cell, and the cell ended with 3.0 μB. That state is kept at every temperature. That parts the two spins' edges by 670 meV for holes and 703 meV for electrons. Once heat disorders the moments both spins would count alike, which can double a band's effective density of states and add up to (k/e) ln 2 to the size of its Seebeck coefficient. Any open shell's filling is the one in which the run settled, and wasn't compared with others. No power factor is given. Moments that heat has disordered would scatter the carriers and change their bands, which this calculation leaves out. The holes are so heavy that they may hop, and the Seebeck coefficient of a band then doesn't apply. The electrons are so heavy that they may hop, and the Seebeck coefficient of a band then doesn't apply. The bands are taken as rigid, and as they are at 0 K. Whether the crystal can be doped so far, or survives these temperatures, isn't decided here.
